# Simulated properties of GdHoScSnBr11, polymorph S347

The nominal charges in GdHoScSnBr11 are Gd +3, Ho +3, Sc +3, Sn +2 and Br -1. A structure search gave the polymorphs and their orderings their names. “The learned potential” is the interatomic potential of that search. Our DFT code, like VASP, is a plane-wave DFT code. r²SCAN+EpsX is a hybrid whose share of exact exchange is set by the crystal's calculated ε∞. These logs supplement a report on the compound, whose other calculations supply the inputs that aren't derived here.

S347, an ordered state, as partly relaxed in r²SCAN+rVV10 with no U, in fractional coordinates:
P1; a 7.971, b 12.677, c 17.998, α 82.6, β 83.1, γ 90.0
Gd 0.953 0.104 0.230
Gd 0.701 0.604 0.227
Gd 0.518 0.638 0.972
Gd 0.455 0.105 0.228
Ho 0.020 0.639 0.975
Ho 0.772 0.141 0.981
Ho 0.594 0.199 0.732
Ho 0.199 0.609 0.228
Sc 0.091 0.205 0.740
Sc 0.819 0.703 0.742
Sc 0.643 0.036 0.464
Sc 0.378 0.536 0.457
Sn 0.137 0.038 0.477
Sn 0.889 0.554 0.476
Sn 0.272 0.130 0.980
Sn 0.335 0.690 0.722
Br 0.889 0.173 0.398
Br 0.068 0.836 0.690
Br 0.984 0.233 0.073
Br 0.182 0.973 0.323
Br 0.160 0.139 0.614
Br 0.803 0.771 0.882
Br 0.229 0.008 0.136
Br 0.857 0.887 0.499
Br 0.009 0.982 0.969
Br 0.202 0.261 0.235
Br 0.840 0.063 0.785
Br 0.628 0.675 0.396
Br 0.863 0.341 0.689
Br 0.748 0.731 0.067
Br 0.923 0.480 0.322
Br 0.739 0.621 0.628
Br 0.577 0.266 0.875
Br 0.983 0.513 0.136
Br 0.605 0.406 0.505
Br 0.776 0.482 0.976
Br 0.949 0.763 0.230
Br 0.574 0.567 0.818
Br 0.428 0.173 0.404
Br 0.597 0.852 0.715
Br 0.509 0.235 0.072
Br 0.674 0.969 0.324
Br 0.646 0.122 0.592
Br 0.279 0.764 0.877
Br 0.729 0.007 0.137
Br 0.405 0.896 0.512
Br 0.542 0.981 0.967
Br 0.701 0.262 0.235
Br 0.318 0.067 0.794
Br 0.177 0.677 0.383
Br 0.345 0.349 0.706
Br 0.239 0.734 0.065
Br 0.424 0.470 0.316
Br 0.140 0.389 0.485
Br 0.028 0.269 0.878
Br 0.468 0.514 0.133
Br 0.252 0.615 0.574
Br 0.261 0.481 0.969
Br 0.452 0.764 0.223
Br 0.038 0.564 0.796
Gd has 8 Br at 2.82–3.37 Å; Ho has 6 to 8 Br at 2.77–3.13 Å; Sc has 6 Br at 2.53–2.76 Å; Sn has 6 or 7 Br at 2.86–3.25 Å.
By those neighbours, the Gd polyhedra share edges and faces with one another and form isolated groups and chains; the Ho polyhedra share corners and edges with one another and form isolated groups; no two Sc share an anion; no two Sn share an anion. All the bonds between cations and anions together form sheets.

A calculation below may use another cell or other axes, or relax the structure again.

## Magnetism of GdHoScSnBr11, polymorph S347

These runs look for the magnetic ground state. They fix a Hubbard U, try several fillings of the open shells, and go on to compare spin orders where there are any to compare.

Starting structure, polymorph S347, from a relaxation in r²SCAN+rVV10 that didn't meet its tolerances
atoms  volume (Å³ an atom)
60     29.836

Our DFT code, linear response in r²SCAN+U, polymorph S347, in a first state, with U in = Gd 4.0 eV, Ho 4.0 eV, cell repeated 1×1×1
Crystal: 60 atoms, lattice volume = 1790.167 Å³
The response gave no U.

Mean energy of the shell's filled levels (eV), polymorph S347, and the U at which r²SCAN+U meets HSE06: U in + (HSE06 − at U in) / (at U in + 1 − at U in)
element  measured from                       HSE06   at U in  at U in + 1  U (eV)
Gd       the mean of the filled Br p levels  -4.809  -4.929   -5.475       3.78
Ho       the mean of the filled Br p levels  -4.337  -4.366   -4.957       3.95

Mean energy of the shell's filled levels (eV), polymorph S347, and the U at which r²SCAN+U meets HSE06: U in + (HSE06 − at U in) / (at U in + 1 − at U in)
element  measured from                       HSE06   at U in  at U in + 1  U (eV)
Gd       the mean of the filled Br p levels  -4.809  -4.813   -5.357       3.77
Ho       the mean of the filled Br p levels  -4.337  -4.352   -4.936       3.92

U by element, polymorph S347. The U used comes from the state before the last search, as the mean over that element's sites, and the last column is how far it moves when recalculated in that search's lowest state
element  U used (eV)  from              change (eV)
Gd       3.78         matched to HSE06  -0.01
Ho       3.95         matched to HSE06  -0.03

Occupation-matrix control in r²SCAN+U, polymorph S347, Ho with 10 electrons: 63 of 63 starts converged, and the lowest 14 end within 1 meV an ion of each other.

above lowest (eV an ion)  gap (eV)  moments (μB)
0.0000                    1.67      Gd |m| 7.02 to 7.02 Ho |m| 4.00 to 4.01

U-ramping in r²SCAN+U, polymorph S347
share of U  E (eV)         gap (eV)
0           -238414.0804   0.015
0.1         not converged

The routes to the ground state at that U, polymorph S347. Each is named for its start, which the run is free to leave. The fillings tried have the nominal charge's count of electrons, or one within an electron of it. Where none of them beat the state that the search began with, an element's lowest filling is that state's
route                          E (eV)         gap (eV)  moments (μB)
lowest of all                  -238420.96752  1.674     Gd +7.02,+7.02,+7.02,+7.02 Ho +4.01,+4.01,+4.00,+4.01
each element's lowest filling  -238420.96747  1.672     Gd +7.02,+7.02,+7.02,+7.02 Ho +4.01,+4.01,+4.00,+4.01
Our code's search              -238420.96751  1.676     Gd +7.02,+7.02,+7.02,+7.02 Ho +4.01,+4.01,+4.00,+4.01
U-ramping                      not converged            none

Unlike fillings after relaxation of the cell and atoms in r²SCAN+U+D4, polymorph S347. The spin orders are calculated on filling 1
state      atoms  volume (Å³ an atom)  space group  E (eV)         gap (eV)  moments (μB)
filling 1  60     30.791               P1           -238427.04053  1.613     Gd +7.02,+7.02,+7.02,+7.02 Ho +4.01,+4.01,+4.00,+4.01
filling 2  60     30.865               P1           -238416.25816  0.0       Sn +0.11,+0.00,+0.00,+0.00 Gd +7.02,-1.00,+3.02,+7.02 Ho +4.01,+2.53,+4.00,+4.01
filling 3  60     30.795               P1           -238424.47365  0.608     Gd +7.02,+7.02,+7.02,+7.02 Ho +4.01,-0.01,+4.00,+4.01

The same in HSE06+D4, polymorph S347
state      E (eV)         gap (eV)  moments (μB)
filling 1  -237934.3609   2.698     Gd +7.00,+7.00,+7.00,+7.00 Ho +4.00,+4.00,+3.99,+4.00
filling 3  -237932.43745  0.923     Gd +7.00,+7.00,+7.00,+7.00 Ho +4.00,-2.02,+3.99,+4.00
filling 2  -237927.73423  1.168     Gd +7.00,-1.01,+7.00,+7.00 Ho +4.00,+4.00,+3.99,+4.00

The primitive cell to which the supercells and wavevectors below refer, and its spins, polymorph S347
a =   8.0204  -0.0010  -0.0047  (Å; length 8.020)
b =   0.0078  12.9534  -0.0268  (Å; length 12.953)
c =   2.1785   2.2910  17.7764  (Å; length 18.055)
element  fractional position   moment (μB)
Gd       0.9522 0.1065 0.2306  +7.02
Gd       0.6995 0.6068 0.2261  +7.02
Gd       0.5162 0.6367 0.9709  +7.02
Gd       0.4549 0.1062 0.2294  +7.02
Ho       0.0172 0.6373 0.9735  +4.01
Ho       0.7717 0.1407 0.9817  +4.01
Ho       0.5921 0.1986 0.7328  +4.00
Ho       0.1991 0.6093 0.2273  +4.01

Collinear spin orders in r²SCAN+U, polymorph S347, with the occupation matrices held (which in tests changed such energies by up to about a third): the lowest 14 of 37, each against parallel spins in its own supercell (rows of the matrix on the primitive cell)
supercell    spins             above parallel (meV a primitive cell)  gap (eV)
200/010/001  uuuudududdddudud  -0.181                                 1.62
200/010/001  uuuuduuuddddudud  -0.135                                 1.62
200/010/001  uuuuduuudddduddd  -0.104                                 1.61
110/020/001  udduuuudduuddddu  -0.081                                 1.62
200/010/001  udduuuudduuddddu  -0.038                                 1.62
200/010/001  uudududdddududdu  0.001                                  1.61
200/010/001  udduuudduuuddduu  0.023                                  1.62
200/010/001  ddduudduuuudduud  0.041                                  1.62
100/010/001  udduduud          0.058                                  1.75
200/010/001  udduduuduuududdu  0.060                                  1.61
200/010/001  uuuuududddddudud  0.063                                  1.61
100/010/001  udduuudd          0.076                                  1.75
200/010/001  duuuuuuuduuudddd  0.166                                  1.61
100/010/001  uuuddudu          0.193                                  1.76

The order that is called the lowest from here on, polymorph S347
uuuudududdddudud in 200/010/001

Heisenberg fit, E = −Σ J s·s′ over pairs of unit spins within 10.0 Å, polymorph S347: 37 orders, rms energy 0.512 meV, rms miss of an order that is left out 0.108 meV
pair   distance (Å)  pairs a cell  J (meV)         error (meV)
Gd–Gd  3.99–4.03     2             -0.013          0.009
Gd–Gd  4.97–4.97     1             0.203           0.015
Gd–Gd  6.76–6.80     4             0.007           0.004
Gd–Gd  7.52–7.52     1             not determined
Gd–Gd  7.79–7.79     1             not determined
Gd–Gd  8.02–8.10     5             -0.012          0.004
Gd–Gd  8.75–8.88     6             not determined
Gd–Gd  9.03–9.07     2             not determined
Gd–Ho  4.00–4.02     4             -0.019          0.005
Gd–Ho  4.84–4.98     4             0.080           0.005
Gd–Ho  6.73–6.88     6             0.008           0.003
Gd–Ho  7.46–7.56     5             -0.003          0.004
Gd–Ho  7.71–7.89     3             -0.002          0.005
Gd–Ho  7.96–8.08     2             not determined
Gd–Ho  8.72–8.88     9             not determined
Gd–Ho  8.98–9.03     2             not determined
Gd–Ho  9.40–9.51     2             not determined
Gd–Ho  9.70–9.74     2             not determined
Gd–Ho  9.92–9.92     1             not determined
Ho–Ho  4.85–4.94     2             0.013           0.009
Ho–Ho  6.71–6.83     2             0.003           0.007
Ho–Ho  7.49–7.52     2             -0.008          0.007
Ho–Ho  8.02–8.02     4             0.000           0.004
Ho–Ho  8.52–8.70     4             not determined
Ho–Ho  8.83–8.96     6             not determined

Classical Monte Carlo on the fitted couplings, without anisotropy, polymorph S347. Those that aren't determined keep the damped fit's own values. The order parameter m is the root of the spins' share in their strongest wavevector, and the other columns are the largest cell's. χ is from the net moment's mean square with nothing subtracted, so in a cell with a net moment it grows with the cell
T (K)   m, 384 spins  m, 1536 spins  m, 4608 spins  C (k_B a spin)  χ (μB/T a spin)  net moment / saturation  wavevector
0.0595  0.843         0.810          0.829          1.02            25.6             0.006                    0.5 0 0.5
0.079   0.772         0.760          0.764          0.92            24.5             0.007                    0.5 0 0.5
0.105   0.703         0.636          0.680          1.00            27.5             0.009                    0.5 0 0.5
0.139   0.609         0.543          0.570          1.06            26.5             0.010                    0.5 0 0.5
0.185   0.490         0.419          0.370          1.04            28.8             0.012                    0.5 0 0.333
0.245   0.355         0.238          0.152          0.98            29.9             0.014                    0.5 0 0.333
0.325   0.292         0.170          0.105          0.67            28.5             0.016                    0.5 0 0.167
0.432   0.267         0.149          0.092          0.59            20.8             0.016                    0.5 0.125 0.833

Peaks in that Monte Carlo, polymorph S347
spins  peak of m's variance (K)  maximum of smoothed C (K)  its height (k_B a spin)
384    0.15                      0.16                       1.20
1536   0.19                      0.213                      1.16
4608   0.19                      0.213                      1.20
peak of m's variance for 8 sets of couplings drawn from the fit's errors, each cooled through half as many temperatures, 384 spins (K): 0.19, 0.09, 0.09, 0.09, 0.06, 0.15, 0.17, 0.22
their standard deviation (K): 0.06
m at the lowest temperature (0.0315 K), from the smallest cell to the largest: 0.920, 0.912, 0.903
the largest cell's strongest wavevector at the 26 temperatures below the peak: 0.5 0 0.5 at 22; 0.5 0 0.333 at 4
its highest m there: 0.903

The lowest order after its own relaxation in r²SCAN+U+D4, polymorph S347. A supercell has its own k-mesh, so this energy doesn't compare with the primitive cell's
state         atoms  volume (Å³ an atom)  space group  E (eV)         gap (eV)  moments (μB)
lowest order  120    30.791               P1           -476854.08152  1.618     Gd +7.02,+7.02,+7.02,+7.02,-7.02,-7.02,-7.02,-7.02 Ho -4.01,+4.01,-4.00,+4.01,+4.01,-4.01,+4.00,-4.01



Our DFT code, the run with spin–orbit coupling, polymorph S347. Fully relativistic potentials give this energy a zero of its own.
r²SCAN+U gives a shell that isn't half full too little orbital moment, in an f shell by several times, so its orbital and total moments here are unreliable
Magnetization: |M| = 0.0000 μB,  M = (-0.0000, +0.0000, +0.0000) μB
E sigma→0 (E₀):  -476133.476955 eV
--- Hubbard shell moments (per corrected site; Tr N in electrons; μ in μ_B) ---
  shell 0 (Gd): Tr N=7.0323  μ_S=(+6.9372, +0.0000, -0.0000)  μ_L=(+0.0162, +0.0002, -0.0001)  μ=(+6.9533, +0.0002, -0.0001)
  shell 1 (Gd): Tr N=7.0323  μ_S=(+6.9372, +0.0000, -0.0000)  μ_L=(+0.0160, +0.0001, -0.0001)  μ=(+6.9532, +0.0001, -0.0001)
  shell 2 (Gd): Tr N=7.0320  μ_S=(+6.9375, +0.0000, -0.0000)  μ_L=(+0.0162, +0.0001, -0.0000)  μ=(+6.9536, +0.0001, -0.0000)
  shell 3 (Gd): Tr N=7.0324  μ_S=(+6.9370, -0.0000, +0.0000)  μ_L=(+0.0161, -0.0002, +0.0001)  μ=(+6.9532, -0.0002, +0.0001)
  shell 4 (Ho): Tr N=10.0006  μ_S=(-3.8894, -0.0003, +0.0001)  μ_L=(-1.0677, -0.0025, +0.0006)  μ=(-4.9571, -0.0027, +0.0006)
  (the other shells' lines are left out)

Our DFT code, high-frequency dielectric tensor by linear response in HSE06, polymorph S347, and the hybrid's share of exact exchange
  4.420    0.004   -0.000
  0.004    3.392    0.087
 -0.000    0.088    4.236
3 / trace = 3 / 12.048 = 0.249
Our DFT code warned that the k-mesh looks too coarse for this response.

On the structure relaxed in r2SCAN+EpsX+D4, polymorph S347 (120 atoms, P1, 30.427 Å³ an atom). The gaps are between the points of a coarse k-mesh, and so are upper limits
method and order                E (eV)         gap (eV)  net moment (μB)  moments (μB)
r2SCAN+EpsX+D4, lowest order    -476766.43058  3.765     0.0              Gd +7.02,+7.02,+7.02,+7.02,-7.02,-7.02,-7.02,-7.02 Ho -4.01,+4.01,-4.01,+4.01,+4.01,-4.01,+4.01,-4.01
r2SCAN+EpsX+D4, parallel spins  -476766.43066  3.591     88.0             Gd +7.02,+7.02,+7.02,+7.02,+7.02,+7.02,+7.02,+7.02 Ho +4.01,+4.01,+4.01,+4.01,+4.01,+4.01,+4.01,+4.01
HSE06+D4, lowest order          -475868.83222  2.732     0.0              Gd +7.00,+7.00,+7.00,+7.00,-7.00,-7.00,-7.00,-7.00 Ho -4.00,+4.00,-3.99,+4.00,+4.00,-4.00,+3.99,-4.00

The lowest order's own cell after that relaxation, and its moments over 0.3 μB, polymorph S347
a =  -0.0094 -12.8498   0.0194  (Å; length 12.850)
b = -16.0243  -0.0001   0.0073  (Å; length 16.024)
c =  -2.1789  -2.2830 -17.7280  (Å; length 18.007)
element  fractional position   moment (μB)
Gd       0.8935 0.0240 0.7694  +7.02
Gd       0.3937 0.1504 0.7739  +7.02
Gd       0.3634 0.2418 0.0289  +7.02
Gd       0.8937 0.2725 0.7706  +7.02
Ho       0.3628 0.4913 0.0267  -4.01
Ho       0.8587 0.1142 0.0182  +4.01
Ho       0.8008 0.2038 0.2675  -4.01
Ho       0.3912 0.4005 0.7729  +4.01
Gd       0.8935 0.5240 0.7694  -7.02
Gd       0.3937 0.6504 0.7739  -7.02
Gd       0.3634 0.7418 0.0289  -7.02
Gd       0.8937 0.7725 0.7706  -7.02
Ho       0.3628 0.9913 0.0267  +4.01
Ho       0.8587 0.6142 0.0182  -4.01
Ho       0.8008 0.7038 0.2675  +4.01
Ho       0.3912 0.9005 0.7729  -4.01

### Limits

An order is the lowest only among the collinear ones that were tried, and on the one state of the open shells that they started from. Any temperature is for classical spins with fitted couplings. For an open f shell that isn't half filled, those leave out the shell's large anisotropy, and the temperature is no prediction.

## Charges and bonding of GdHoScSnBr11 in polymorph S347

It is one ordered structure, in space group P1.

Bader's analysis divides space at the surfaces across which the electron density has no gradient, so that each nucleus has a basin. The basins were found in the density of all electrons, rebuilt from the projector-augmented waves, with the weights of Yu and Trinkle in critic2. The smooth valence density was then added up in them, since a grid can't resolve the cusps at the nuclei.

The cell has 60 atoms, and these vectors in Å, which fix the axes x, y and z and all fractional coordinates: a₁ = (7.9715, -0.0002, -0.0004); a₂ = (0.0089, 12.6771, 0.0163); a₃ = (2.1751, 2.3013, 17.7176). The 4f electrons of Ho are kept in the core, so their levels, moments and transitions are left out. The density is that of r²SCAN+rVV10 in VASP at 600 eV, on a 2×2×1 mesh of k-points, and is tabulated on a grid of 120×192×270 points. A Hubbard U − J of 5.2 eV on the f shell of Gd is added, as calculated in VASP for this composition, from linear response, and the structure is kept as it was relaxed, without a U and with the relaxation's own spins. The spins are parallel, as in the relaxation, which need not be the lowest order.

```
       N       E                     dE             d eps       ncg     rms          rms(c)
DAV:   1     0.650084226030E+04    0.65008E+04   -0.20628E+05 10695   0.455E+03
DAV:   2     0.112565522471E+04   -0.53752E+04   -0.49090E+04 11010   0.134E+03
DAV:   3    -0.721247882070E+03   -0.18469E+04   -0.17325E+04 11040   0.472E+02
DAV:   4    -0.114226090183E+04   -0.42101E+03   -0.40591E+03 10890   0.252E+02
DAV:   5    -0.121394668729E+04   -0.71686E+02   -0.70530E+02 11040   0.109E+02
DAV:   6    -0.122744744828E+04   -0.13501E+02   -0.13290E+02 11040   0.589E+01    0.202E+02
DAV:   7    -0.112239922212E+04    0.10505E+03   -0.79440E+01  9960   0.673E+01    0.105E+02
DAV:   8    -0.112417118413E+04   -0.17720E+01   -0.30836E+01 10800   0.183E+01    0.104E+02
DAV:   9    -0.112416907060E+04    0.21135E-02   -0.66225E+00 11040   0.105E+01    0.999E+01
DAV:  10    -0.112294302748E+04    0.12260E+01   -0.37525E+00 10680   0.735E+00    0.337E+01
DAV:  11    -0.112350722067E+04   -0.56419E+00   -0.84118E+00 10605   0.962E+00    0.298E+01
DAV:  12    -0.112375485580E+04   -0.24764E+00   -0.23219E+00 10830   0.619E+00    0.144E+01
DAV:  13    -0.112379984960E+04   -0.44994E-01   -0.54356E-01 10740   0.290E+00    0.998E+00
DAV:  14    -0.112378642943E+04    0.13420E-01   -0.22395E-01 11025   0.163E+00    0.576E+00
DAV:  15    -0.112379027432E+04   -0.38449E-02   -0.11448E-01 10845   0.116E+00    0.618E+00
DAV:  16    -0.112379546260E+04   -0.51883E-02   -0.66110E-02 11025   0.854E-01    0.352E+00
DAV:  17    -0.112379992901E+04   -0.44664E-02   -0.38877E-02 11040   0.663E-01    0.124E+00
DAV:  18    -0.112380262010E+04   -0.26911E-02   -0.25977E-02 10980   0.473E-01    0.533E-01
DAV:  19    -0.112380415727E+04   -0.15372E-02   -0.16743E-02 10995   0.423E-01    0.347E-01
DAV:  20    -0.112380515975E+04   -0.10025E-02   -0.10749E-02 11040   0.301E-01    0.296E-01
DAV:  21    -0.112380584240E+04   -0.68265E-03   -0.73976E-03 11040   0.273E-01    0.234E-01
DAV:  22    -0.112380632598E+04   -0.48358E-03   -0.49812E-03 11040   0.212E-01    0.172E-01
DAV:  23    -0.112380663036E+04   -0.30438E-03   -0.33450E-03 11025   0.180E-01    0.105E-01
DAV:  24    -0.112380683886E+04   -0.20850E-03   -0.22581E-03 10995   0.137E-01    0.449E-02
DAV:  25    -0.112380699914E+04   -0.16029E-03   -0.16125E-03 10950   0.120E-01    0.320E-02
DAV:  26    -0.112380710530E+04   -0.10616E-03   -0.10811E-03  9990   0.947E-02    0.408E-02
DAV:  27    -0.112380717966E+04   -0.74360E-04   -0.74007E-04  9195   0.800E-02    0.306E-02
DAV:  28    -0.112380722719E+04   -0.47528E-04   -0.48107E-04  7725   0.637E-02    0.327E-02
DAV:  29    -0.112380725948E+04   -0.32286E-04   -0.31869E-04  6795   0.517E-02    0.217E-02
DAV:  30    -0.112380728017E+04   -0.20697E-04   -0.20165E-04  6105   0.443E-02    0.911E-03
DAV:  31    -0.112380729338E+04   -0.13206E-04   -0.13209E-04  5805   0.360E-02
   1 F= -.11238073E+04 E0= -.11238073E+04  d E =-.544571E-32  mag=    28.0000
```

This is critic2's table, with the atoms in order of atomic number. Volumes are in bohr³, each of 0.14818 Å³. The last column has the valence electrons in each basin, and the columns cp, ncp and mult, which label the sites, aren't used. Nor are Pop and Lap, the sums of the whole density and its Laplacian, which the cusps spoil.

```
* Integrated atomic properties
# Integrable properties 1 to 4
# Id   cp   ncp   Name  Z   mult     Volume            Pop             Lap          electrons
  1    1    1      Sc   21  --   7.13162271E+01  1.94005461E+01 -1.33590648E-01  9.09889117E+00
  2    2    2      Sc   21  --   7.20598936E+01  1.93534502E+01  1.04916893E-01  9.10945130E+00
  3    3    3      Sc   21  --   7.19763937E+01  1.90862262E+01  1.38697746E-01  9.10090699E+00
  4    4    4      Sc   21  --   7.17308985E+01  1.85038561E+01 -5.84576049E-01  9.11104440E+00
  5    5    5      Br   35  --   2.32432534E+02  3.42235874E+01 -7.29295917E-02  7.64438616E+00
  6    6    6      Br   35  --   2.57250861E+02  3.43015375E+01 -9.56785745E-02  7.60826653E+00
  7    7    7      Br   35  --   2.17292463E+02  3.52783157E+01  3.14305330E-02  7.64695542E+00
  8    8    8      Br   35  --   2.25093026E+02  3.77641755E+01  1.47785663E+00  7.65330911E+00
  9    9    9      Br   35  --   2.53356655E+02  3.46191207E+01  3.41229211E-01  7.62792122E+00
  10   10   10     Br   35  --   2.15649646E+02  3.52896257E+01 -1.10149028E-01  7.67181103E+00
  11   11   11     Br   35  --   2.17159308E+02  3.41712208E+01 -1.91536928E-01  7.64801693E+00
  12   12   12     Br   35  --   2.59222469E+02  3.49572745E+01 -1.88867019E-01  7.60877502E+00
  13   13   13     Br   35  --   2.32944021E+02  3.41321556E+01  6.08951607E-01  7.61886756E+00
  14   14   14     Br   35  --   2.34086718E+02  3.48679818E+01  1.64136488E-01  7.65348348E+00
  15   15   15     Br   35  --   2.33799699E+02  4.16759866E+01 -6.74670658E-01  7.65377775E+00
  16   16   16     Br   35  --   2.33619875E+02  3.43659462E+01  1.67563990E+00  7.65211941E+00
  17   17   17     Br   35  --   2.55637270E+02  3.41929625E+01 -1.93098779E-01  7.64103107E+00
  18   18   18     Br   35  --   2.12143355E+02  3.56059759E+01 -2.99382579E-01  7.66841049E+00
  19   19   19     Br   35  --   2.21122012E+02  3.81580223E+01 -1.26928914E-01  7.64579289E+00
  20   20   20     Br   35  --   2.57370752E+02  3.41037974E+01  4.93000672E-01  7.64076493E+00
  21   21   21     Br   35  --   2.28822937E+02  3.43448282E+01 -2.24328871E-01  7.65922221E+00
  22   22   22     Br   35  --   2.14603786E+02  3.43360631E+01 -5.28548127E-01  7.66270683E+00
  23   23   23     Br   35  --   2.57417888E+02  3.46995440E+01  4.39873720E-01  7.61094615E+00
  24   24   24     Br   35  --   2.24237759E+02  3.41756295E+01  1.37943606E-01  7.64214836E+00
  25   25   25     Br   35  --   2.29075284E+02  3.47310075E+01  1.66927504E-01  7.64867316E+00
  26   26   26     Br   35  --   2.21769426E+02  3.87177782E+01  7.10098478E-01  7.64585391E+00
  27   27   27     Br   35  --   2.30992964E+02  3.53659104E+01 -5.91562768E-01  7.64019727E+00
  28   28   28     Br   35  --   2.46256517E+02  3.45176546E+01  3.69931440E-02  7.61644861E+00
  29   29   29     Br   35  --   2.19372918E+02  3.54540717E+01  1.73036888E-01  7.64845168E+00
  30   30   30     Br   35  --   2.19696900E+02  3.51540666E+01 -8.80053766E-01  7.67703365E+00
  31   31   31     Br   35  --   2.62124520E+02  3.41740331E+01 -1.95166932E-01  7.67344131E+00
  32   32   32     Br   35  --   2.25869674E+02  3.41190413E+01 -1.59897881E-01  7.64613448E+00
  33   33   33     Br   35  --   2.13750396E+02  3.42110753E+01 -5.56558664E-01  7.66979325E+00
  34   34   34     Br   35  --   2.56693544E+02  3.45877444E+01 -8.00146580E-01  7.60060257E+00
  35   35   35     Br   35  --   2.39506358E+02  3.50199269E+01 -2.11188974E-02  7.62585831E+00
  36   36   36     Br   35  --   2.25839692E+02  3.41457653E+01 -2.09941334E-01  7.65038337E+00
  37   37   37     Br   35  --   2.39924083E+02  3.44232267E+01 -8.47815070E-01  7.65272218E+00
  38   38   38     Br   35  --   2.22750601E+02  3.45851131E+01 -3.23132621E-01  7.64238629E+00
  39   39   39     Br   35  --   2.62669006E+02  3.42842703E+01  1.41431098E-01  7.64737198E+00
  40   40   40     Br   35  --   2.17284906E+02  3.44586561E+01 -1.02114450E-01  7.66638046E+00
  41   41   41     Br   35  --   2.15395149E+02  3.45484895E+01  5.49502843E-01  7.67180801E+00
  42   42   42     Br   35  --   2.50188273E+02  3.52068771E+01 -9.64728841E-02  7.60640071E+00
  43   43   43     Br   35  --   2.26040447E+02  3.49565101E+01  1.48374725E-01  7.66220361E+00
  44   44   44     Br   35  --   2.15915144E+02  3.53308074E+01  6.46877083E-02  7.67125025E+00
  45   45   45     Br   35  --   2.60295012E+02  4.44174678E+01 -3.99883598E-01  7.64040339E+00
  46   46   46     Br   35  --   2.37650057E+02  3.42105936E+01  6.55725111E-02  7.63976773E+00
  47   47   47     Br   35  --   2.23030398E+02  3.46382429E+01  9.34476144E-02  7.64566994E+00
  48   48   48     Br   35  --   2.37454192E+02  3.45346990E+01 -1.58409974E-01  7.64300576E+00
  49   49   49     Sn   50  --   1.55480788E+02  4.69401040E+01 -7.31404807E-01  1.27765425E+01
  50   50   50     Sn   50  --   1.59657553E+02  4.68602340E+01  7.72556873E-01  1.27744674E+01
  51   51   51     Sn   50  --   1.49431444E+02  4.71892284E+01  1.27331919E-01  1.27876521E+01
  52   52   52     Sn   50  --   1.59735916E+02  4.71154485E+01  7.17381595E-01  1.27731836E+01
  53   53   53     Gd   64  --   1.14644894E+02  6.27032639E+01  5.41302155E-01  1.59851589E+01
  54   54   54     Gd   64  --   1.14481925E+02  6.85735062E+01 -1.66092058E+00  1.59862402E+01
  55   55   55     Gd   64  --   1.14855374E+02  5.91905806E+01 -8.53194842E-02  1.59821789E+01
  56   56   56     Gd   64  --   1.14439900E+02  5.82815003E+01  1.54042192E-01  1.59875634E+01
  57   57   57     Ho   67  --   1.06479278E+02  6.06337018E+01 -2.99014414E-01  7.03856821E+00
  58   58   58     Ho   67  --   1.07166182E+02  6.39796577E+01  1.37486012E+00  7.03555786E+00
  59   59   59     Ho   67  --   1.08244675E+02  6.23497524E+01 -3.03941879E-01  7.02489355E+00
  60   60   60     Ho   67  --   1.06129750E+02  6.51872756E+01  3.95937973E-01  7.03674666E+00
------------------------------------------------------------------------------------------------
  Sum                            1.20806396E+04  2.31640511E+03 -9.22284471E-12  5.16000002E+02
```

critic2 took 14.3 s, reading the grids included, with 16 threads (AMD EPYC).

The basins hold 516.000 of the cell's 516 valence electrons, and fill 1790.17 of its 1790.17 Å³. An atom's charge is the valence count that the calculation gives it, less the electrons N in its basin. Its radius is that of a sphere of the basin's volume.

The moments are sums of VASP's spin density in soft-edged spheres round the atoms, as large as can be without overlapping (radii Gd 1.28 Å). They miss the spin between the spheres, so they can lie below VASP's projected moments.

| Site | Atoms | Fractional position | Valence | N | Charge (e) | Volume (Å³) | Radius (Å) | Moment in a sphere (μB) |
| --- | --- | --- | --- | --- | --- | --- | --- | --- |
| Gd1 | 1 | 0.953 0.104 0.230 | 18 | 15.985 | +2.015 | 16.99 | 1.59 | +7.04 |
| Gd2 | 1 | 0.701 0.604 0.227 | 18 | 15.986 | +2.014 | 16.96 | 1.59 | +7.04 |
| Gd3 | 1 | 0.518 0.638 0.972 | 18 | 15.982 | +2.018 | 17.02 | 1.60 | +7.04 |
| Gd4 | 1 | 0.455 0.105 0.228 | 18 | 15.988 | +2.012 | 16.96 | 1.59 | +7.03 |
| Ho1 | 1 | 0.020 0.639 0.975 | 9 | 7.039 | +1.961 | 15.78 | 1.56 | 0.00 |
| Ho2 | 1 | 0.772 0.141 0.981 | 9 | 7.036 | +1.964 | 15.88 | 1.56 | 0.00 |
| Ho3 | 1 | 0.594 0.199 0.732 | 9 | 7.025 | +1.975 | 16.04 | 1.56 | 0.00 |
| Ho4 | 1 | 0.199 0.609 0.228 | 9 | 7.037 | +1.963 | 15.73 | 1.55 | 0.00 |
| Sc1 | 1 | 0.091 0.205 0.740 | 11 | 9.099 | +1.901 | 10.57 | 1.36 | 0.00 |
| Sc2 | 1 | 0.819 0.703 0.742 | 11 | 9.110 | +1.890 | 10.68 | 1.37 | 0.00 |
| Sc3 | 1 | 0.643 0.036 0.464 | 11 | 9.101 | +1.899 | 10.67 | 1.37 | 0.00 |
| Sc4 | 1 | 0.378 0.536 0.457 | 11 | 9.111 | +1.889 | 10.63 | 1.36 | 0.00 |
| Sn1 | 1 | 0.137 0.038 0.477 | 14 | 12.777 | +1.223 | 23.04 | 1.77 | 0.00 |
| Sn2 | 1 | 0.889 0.554 0.476 | 14 | 12.774 | +1.226 | 23.66 | 1.78 | 0.00 |
| Sn3 | 1 | 0.272 0.130 0.980 | 14 | 12.788 | +1.212 | 22.14 | 1.74 | 0.00 |
| Sn4 | 1 | 0.335 0.690 0.722 | 14 | 12.773 | +1.227 | 23.67 | 1.78 | 0.00 |
| Br1 | 1 | 0.889 0.173 0.398 | 7 | 7.644 | -0.644 | 34.44 | 2.02 | -0.01 |
| Br2 | 1 | 0.068 0.836 0.690 | 7 | 7.608 | -0.608 | 38.12 | 2.09 | 0.00 |
| Br3 | 1 | 0.984 0.233 0.073 | 7 | 7.647 | -0.647 | 32.20 | 1.97 | -0.01 |
| Br4 | 1 | 0.182 0.973 0.323 | 7 | 7.653 | -0.653 | 33.36 | 2.00 | -0.02 |
| Br5 | 1 | 0.160 0.139 0.614 | 7 | 7.628 | -0.628 | 37.54 | 2.08 | 0.00 |
| Br6 | 1 | 0.803 0.771 0.882 | 7 | 7.672 | -0.672 | 31.96 | 1.97 | -0.01 |
| Br7 | 1 | 0.229 0.008 0.136 | 7 | 7.648 | -0.648 | 32.18 | 1.97 | -0.02 |
| Br8 | 1 | 0.857 0.887 0.499 | 7 | 7.609 | -0.609 | 38.41 | 2.09 | 0.00 |
| Br9 | 1 | 0.009 0.982 0.969 | 7 | 7.619 | -0.619 | 34.52 | 2.02 | 0.00 |
| Br10 | 1 | 0.202 0.261 0.235 | 7 | 7.654 | -0.654 | 34.69 | 2.02 | -0.03 |
| Br11 | 1 | 0.840 0.063 0.785 | 7 | 7.654 | -0.654 | 34.65 | 2.02 | 0.00 |
| Br12 | 1 | 0.628 0.675 0.396 | 7 | 7.652 | -0.652 | 34.62 | 2.02 | -0.01 |
| Br13 | 1 | 0.863 0.341 0.689 | 7 | 7.641 | -0.641 | 37.88 | 2.08 | 0.00 |
| Br14 | 1 | 0.748 0.731 0.067 | 7 | 7.668 | -0.668 | 31.44 | 1.96 | -0.02 |
| Br15 | 1 | 0.923 0.480 0.322 | 7 | 7.646 | -0.646 | 32.77 | 1.99 | -0.01 |
| Br16 | 1 | 0.739 0.621 0.628 | 7 | 7.641 | -0.641 | 38.14 | 2.09 | 0.00 |
| Br17 | 1 | 0.577 0.266 0.875 | 7 | 7.659 | -0.659 | 33.91 | 2.01 | 0.00 |
| Br18 | 1 | 0.983 0.513 0.136 | 7 | 7.663 | -0.663 | 31.80 | 1.97 | -0.01 |
| Br19 | 1 | 0.605 0.406 0.505 | 7 | 7.611 | -0.611 | 38.15 | 2.09 | 0.00 |
| Br20 | 1 | 0.776 0.482 0.976 | 7 | 7.642 | -0.642 | 33.23 | 1.99 | -0.01 |
| Br21 | 1 | 0.949 0.763 0.230 | 7 | 7.649 | -0.649 | 33.95 | 2.01 | -0.01 |
| Br22 | 1 | 0.574 0.567 0.818 | 7 | 7.646 | -0.646 | 32.86 | 1.99 | -0.01 |
| Br23 | 1 | 0.428 0.173 0.404 | 7 | 7.640 | -0.640 | 34.23 | 2.01 | -0.01 |
| Br24 | 1 | 0.597 0.852 0.715 | 7 | 7.616 | -0.616 | 36.49 | 2.06 | 0.00 |
| Br25 | 1 | 0.509 0.235 0.072 | 7 | 7.649 | -0.649 | 32.51 | 1.98 | -0.01 |
| Br26 | 1 | 0.674 0.969 0.324 | 7 | 7.677 | -0.677 | 32.56 | 1.98 | -0.02 |
| Br27 | 1 | 0.646 0.122 0.592 | 7 | 7.673 | -0.673 | 38.84 | 2.10 | 0.00 |
| Br28 | 1 | 0.279 0.764 0.877 | 7 | 7.646 | -0.646 | 33.47 | 2.00 | -0.01 |
| Br29 | 1 | 0.729 0.007 0.137 | 7 | 7.670 | -0.670 | 31.67 | 1.96 | -0.02 |
| Br30 | 1 | 0.405 0.896 0.512 | 7 | 7.601 | -0.601 | 38.04 | 2.09 | 0.00 |
| Br31 | 1 | 0.542 0.981 0.967 | 7 | 7.626 | -0.626 | 35.49 | 2.04 | 0.00 |
| Br32 | 1 | 0.701 0.262 0.235 | 7 | 7.650 | -0.650 | 33.47 | 2.00 | -0.03 |
| Br33 | 1 | 0.318 0.067 0.794 | 7 | 7.653 | -0.653 | 35.55 | 2.04 | 0.00 |
| Br34 | 1 | 0.177 0.677 0.383 | 7 | 7.642 | -0.642 | 33.01 | 1.99 | 0.00 |
| Br35 | 1 | 0.345 0.349 0.706 | 7 | 7.647 | -0.647 | 38.92 | 2.10 | 0.00 |
| Br36 | 1 | 0.239 0.734 0.065 | 7 | 7.666 | -0.666 | 32.20 | 1.97 | -0.01 |
| Br37 | 1 | 0.424 0.470 0.316 | 7 | 7.672 | -0.672 | 31.92 | 1.97 | -0.01 |
| Br38 | 1 | 0.140 0.389 0.485 | 7 | 7.606 | -0.606 | 37.07 | 2.07 | 0.00 |
| Br39 | 1 | 0.028 0.269 0.877 | 7 | 7.662 | -0.662 | 33.50 | 2.00 | 0.00 |
| Br40 | 1 | 0.468 0.514 0.133 | 7 | 7.671 | -0.671 | 32.00 | 1.97 | -0.02 |
| Br41 | 1 | 0.252 0.615 0.574 | 7 | 7.640 | -0.640 | 38.57 | 2.10 | 0.00 |
| Br42 | 1 | 0.261 0.481 0.969 | 7 | 7.640 | -0.640 | 35.22 | 2.03 | -0.02 |
| Br43 | 1 | 0.452 0.764 0.223 | 7 | 7.646 | -0.646 | 33.05 | 1.99 | -0.01 |
| Br44 | 1 | 0.038 0.564 0.796 | 7 | 7.643 | -0.643 | 35.19 | 2.03 | 0.00 |

For an error bar the charges were found again in r²SCAN+U with lighter settings: 500 eV, a 2×1×1 mesh, a grid of 96×150×216 points and no rVV10.

```
* Integrated atomic properties
# Integrable properties 1 to 4
# Id   cp   ncp   Name  Z   mult     Volume            Pop             Lap          electrons
  1    1    1      Sc   21  --   7.16189282E+01  1.89418034E+01  2.06047066E-01  9.10041137E+00
  2    2    2      Sc   21  --   7.23233060E+01  1.79387658E+01  2.57916882E-01  9.11045469E+00
  3    3    3      Sc   21  --   7.22305995E+01  1.81079496E+01  1.58281171E-01  9.10197614E+00
  4    4    4      Sc   21  --   7.20025588E+01  1.80091189E+01  4.77863715E-01  9.11224276E+00
  5    5    5      Br   35  --   2.32377791E+02  3.49891197E+01  6.57866193E-03  7.64482862E+00
  6    6    6      Br   35  --   2.57174785E+02  3.40075022E+01 -2.72984186E-01  7.60836015E+00
  7    7    7      Br   35  --   2.17234731E+02  3.41591004E+01  2.04337686E-01  7.64774755E+00
  8    8    8      Br   35  --   2.25049731E+02  3.42719296E+01  3.63726023E-01  7.65445498E+00
  9    9    9      Br   35  --   2.53354632E+02  3.40538598E+01 -8.35913313E-01  7.62815600E+00
  10   10   10     Br   35  --   2.15513518E+02  3.40645792E+01 -8.44213733E-02  7.67120183E+00
  11   11   11     Br   35  --   2.17105605E+02  3.40998114E+01  1.93247646E-01  7.64904356E+00
  12   12   12     Br   35  --   2.59168746E+02  3.73859410E+01  1.17391840E+00  7.60941882E+00
  13   13   13     Br   35  --   2.32844650E+02  3.48675588E+01  1.23567337E+00  7.61894637E+00
  14   14   14     Br   35  --   2.33958346E+02  3.51447428E+01  2.51099673E-01  7.65354730E+00
  15   15   15     Br   35  --   2.33621473E+02  3.39752413E+01  9.09821611E-01  7.65229242E+00
  16   16   16     Br   35  --   2.33538049E+02  3.40245721E+01 -4.24437209E-01  7.65236732E+00
  17   17   17     Br   35  --   2.55451466E+02  3.77386889E+01 -1.59576568E-01  7.63947313E+00
  18   18   18     Br   35  --   2.12037080E+02  3.40201249E+01  6.78445002E-01  7.66835817E+00
  19   19   19     Br   35  --   2.21086157E+02  3.40369526E+01  1.19089683E+00  7.64662649E+00
  20   20   20     Br   35  --   2.57340874E+02  3.42885803E+01  2.10287275E+00  7.64134784E+00
  21   21   21     Br   35  --   2.28754491E+02  3.44788973E+01  2.09763825E+00  7.65910910E+00
  22   22   22     Br   35  --   2.14515277E+02  3.41808731E+01 -3.01998036E-01  7.66285786E+00
  23   23   23     Br   35  --   2.57328756E+02  5.61683283E+01 -1.48806669E+00  7.61102890E+00
  24   24   24     Br   35  --   2.24093492E+02  3.40229005E+01  1.12734024E+00  7.64148627E+00
  25   25   25     Br   35  --   2.28926556E+02  3.41351056E+01  2.58435771E-01  7.64826692E+00
  26   26   26     Br   35  --   2.21693222E+02  3.67038374E+01  3.85130752E+00  7.64608875E+00
  27   27   27     Br   35  --   2.30928407E+02  4.19657746E+01 -3.94555523E+00  7.64053513E+00
  28   28   28     Br   35  --   2.46118613E+02  3.40041049E+01  1.71072816E+00  7.61656124E+00
  29   29   29     Br   35  --   2.19322577E+02  3.41252141E+01  1.87797936E+00  7.64920024E+00
  30   30   30     Br   35  --   2.19560348E+02  3.42784277E+01 -1.83800852E-01  7.67659980E+00
  31   31   31     Br   35  --   2.62066374E+02  3.69881426E+01 -3.96427273E+00  7.67263038E+00
  32   32   32     Br   35  --   2.25831791E+02  3.39868666E+01  1.69491478E+00  7.64669257E+00
  33   33   33     Br   35  --   2.13645094E+02  3.46114463E+01 -2.99026468E-01  7.66998140E+00
  34   34   34     Br   35  --   2.56605133E+02  3.40355175E+01 -4.17550397E-02  7.60087167E+00
  35   35   35     Br   35  --   2.39415916E+02  4.60951609E+01 -8.97621795E-01  7.62623526E+00
  36   36   36     Br   35  --   2.25691554E+02  3.40856979E+01 -5.36818255E-01  7.65047863E+00
  37   37   37     Br   35  --   2.39783922E+02  3.40301788E+01 -1.08480071E+00  7.65143334E+00
  38   38   38     Br   35  --   2.22694727E+02  3.41244150E+01 -3.93297416E-01  7.64270776E+00
  39   39   39     Br   35  --   2.62513710E+02  3.40588330E+01 -3.94333536E+00  7.64610480E+00
  40   40   40     Br   35  --   2.17194797E+02  4.95420886E+01 -1.97320764E+00  7.66640922E+00
  41   41   41     Br   35  --   2.15252678E+02  3.40100088E+01  5.20800314E-01  7.67129184E+00
  42   42   42     Br   35  --   2.50055632E+02  3.39707517E+01  1.14506143E-01  7.60642033E+00
  43   43   43     Br   35  --   2.25940294E+02  3.39785900E+01 -6.05409529E-01  7.66187634E+00
  44   44   44     Br   35  --   2.15826160E+02  3.49145028E+01  3.05485096E-01  7.67147439E+00
  45   45   45     Br   35  --   2.60292895E+02  4.11377997E+01 -1.10143613E+00  7.64081428E+00
  46   46   46     Br   35  --   2.37535238E+02  3.42729104E+01  1.89411950E-01  7.63935234E+00
  47   47   47     Br   35  --   2.22891744E+02  3.40153347E+01  3.05958190E-01  7.64527197E+00
  48   48   48     Br   35  --   2.37370941E+02  3.40363186E+01  1.45803068E+00  7.64325479E+00
  49   49   49     Sn   50  --   1.55471819E+02  4.88382103E+01 -5.48705268E-01  1.27724453E+01
  50   50   50     Sn   50  --   1.59670274E+02  4.84886327E+01 -2.02415759E+00  1.27705460E+01
  51   51   51     Sn   50  --   1.49508548E+02  4.70955430E+01  3.40930035E-01  1.27844563E+01
  52   52   52     Sn   50  --   1.59773963E+02  4.70685141E+01 -1.33495910E+00  1.27692435E+01
  53   53   53     Gd   64  --   1.15014919E+02  5.54293182E+01  8.54211437E-02  1.59851772E+01
  54   54   54     Gd   64  --   1.14861791E+02  5.97369675E+01  7.67960451E-01  1.59862529E+01
  55   55   55     Gd   64  --   1.15251104E+02  6.08305285E+01 -6.41188746E-01  1.59822290E+01
  56   56   56     Gd   64  --   1.14798008E+02  6.17617429E+01  7.80201342E-01  1.59876223E+01
  57   57   57     Ho   67  --   1.06815512E+02  6.30232826E+01 -1.21420924E+00  7.04099199E+00
  58   58   58     Ho   67  --   1.07480126E+02  7.73771597E+01 -2.85657078E+00  7.03768105E+00
  59   59   59     Ho   67  --   1.08629866E+02  1.03185455E+02  4.27136240E+00  7.02801885E+00
  60   60   60     Ho   67  --   1.06480298E+02  6.01019102E+01 -1.16130648E-02  7.03904536E+00
------------------------------------------------------------------------------------------------
  Sum                            1.20806396E+04  2.38702123E+03 -9.17002585E-13  5.16000001E+02
```

critic2 took 10.5 s, reading the grids included, with 16 threads (AMD EPYC).

Then they were found with those settings in the hybrid HSE06, with no U.

```
       N       E                     dE             d eps       ncg     rms          rms(c)
DAV:   1    -0.376648221617E+03   -0.37665E+03   -0.14133E+01  4755   0.126E+01    0.857E+01
DAV:   2    -0.376787198469E+03   -0.13898E+00   -0.12970E+00  5460   0.462E+00    0.628E+01
DAV:   3    -0.376781160227E+03    0.60382E-02   -0.12821E-01  5265   0.128E+00    0.451E+01
DAV:   4    -0.376779439876E+03    0.17204E-02   -0.36448E-02  4530   0.590E-01    0.330E+01
DAV:   5    -0.376778805257E+03    0.63462E-03   -0.14234E-02  3075   0.386E-01    0.245E+01
DAV:   6    -0.376778526996E+03    0.27826E-03   -0.86917E-03  2715   0.373E-01    0.183E+01
DAV:   7    -0.376778571569E+03   -0.44573E-04   -0.66408E-03  2700   0.473E-01    0.137E+01
DAV:   8    -0.376778715848E+03   -0.14428E-03   -0.44351E-03  2340   0.427E-01    0.103E+01
DAV:   9    -0.376778959721E+03   -0.24387E-03   -0.41320E-03  2265   0.485E-01    0.771E+00
DAV:  10    -0.376779222039E+03   -0.26232E-03   -0.31723E-03  2055   0.445E-01    0.578E+00
DAV:  11    -0.376779480736E+03   -0.25870E-03   -0.27811E-03  2010   0.478E-01    0.434E+00
DAV:  12    -0.376779721480E+03   -0.24074E-03   -0.24158E-03  1890   0.436E-01    0.325E+00
DAV:  13    -0.376779935638E+03   -0.21416E-03   -0.20442E-03  1785   0.453E-01    0.243E+00
DAV:  14    -0.376780127735E+03   -0.19210E-03   -0.18127E-03  1740   0.398E-01
   1 F= -.37678013E+03 E0= -.37678013E+03  d E =-.281550E-52  mag=    28.0000
```

```
* Integrated atomic properties
# Integrable properties 1 to 4
# Id   cp   ncp   Name  Z   mult     Volume            Pop             Lap          electrons
  1    1    1      Sc   21  --   7.10547804E+01  1.88920865E+01  1.95702452E-01  9.05114230E+00
  2    2    2      Sc   21  --   7.17285582E+01  1.78879198E+01  2.58973837E-01  9.06008936E+00
  3    3    3      Sc   21  --   7.16237371E+01  1.80565182E+01  1.19468608E-01  9.05100559E+00
  4    4    4      Sc   21  --   7.14022398E+01  1.79581735E+01  4.78629272E-01  9.06177282E+00
  5    5    5      Br   35  --   2.32735447E+02  3.50031650E+01  1.60121045E-02  7.65880431E+00
  6    6    6      Br   35  --   2.57621034E+02  3.40226784E+01 -2.40550665E-01  7.62477678E+00
  7    7    7      Br   35  --   2.17375999E+02  3.41668344E+01  2.05601935E-01  7.65403162E+00
  8    8    8      Br   35  --   2.25083453E+02  3.42795745E+01  2.92579744E-01  7.66013804E+00
  9    9    9      Br   35  --   2.53924045E+02  3.40723971E+01 -8.05259670E-01  7.64843829E+00
  10   10   10     Br   35  --   2.15474719E+02  3.40708231E+01 -1.76069710E-01  7.67707093E+00
  11   11   11     Br   35  --   2.17156844E+02  3.41068598E+01  1.59907468E-01  7.65441996E+00
  12   12   12     Br   35  --   2.59742995E+02  3.74030613E+01  8.42647003E-01  7.62728112E+00
  13   13   13     Br   35  --   2.33017214E+02  3.48748846E+01  1.21215830E+00  7.62566246E+00
  14   14   14     Br   35  --   2.34027580E+02  3.51493265E+01  3.14947115E-01  7.65735630E+00
  15   15   15     Br   35  --   2.33655432E+02  3.39832859E+01 -3.38379703E-01  7.66129245E+00
  16   16   16     Br   35  --   2.33798875E+02  3.40378928E+01 -4.38162852E-01  7.66587265E+00
  17   17   17     Br   35  --   2.55607877E+02  3.77473919E+01 -1.66100913E-01  7.64971134E+00
  18   18   18     Br   35  --   2.12006768E+02  3.40247726E+01  6.72388232E-01  7.67126149E+00
  19   19   19     Br   35  --   2.21094359E+02  3.40434270E+01  1.21929366E+00  7.65141040E+00
  20   20   20     Br   35  --   2.57983559E+02  3.43075973E+01  1.97881085E+00  7.66184778E+00
  21   21   21     Br   35  --   2.28817030E+02  3.44847360E+01  1.62958835E+00  7.66398734E+00
  22   22   22     Br   35  --   2.14445526E+02  3.41850181E+01 -3.24773433E-01  7.66493939E+00
  23   23   23     Br   35  --   2.57734526E+02  5.61834535E+01 -1.37505419E+00  7.62698459E+00
  24   24   24     Br   35  --   2.24087106E+02  3.40272347E+01  1.55924106E+00  7.64515901E+00
  25   25   25     Br   35  --   2.28955498E+02  3.41391820E+01  3.06751624E-01  7.65121722E+00
  26   26   26     Br   35  --   2.21978380E+02  3.67158869E+01  3.76595485E+00  7.65900973E+00
  27   27   27     Br   35  --   2.31201779E+02  4.19800372E+01 -3.91119932E+00  7.65474093E+00
  28   28   28     Br   35  --   2.46542959E+02  3.40194984E+01  2.44206093E+00  7.63334917E+00
  29   29   29     Br   35  --   2.19444771E+02  3.41329683E+01  1.74239621E+00  7.65531935E+00
  30   30   30     Br   35  --   2.19562641E+02  3.42858130E+01 -1.61365413E-01  7.68346118E+00
  31   31   31     Br   35  --   2.62228388E+02  3.69976852E+01 -3.91799470E+00  7.68357261E+00
  32   32   32     Br   35  --   2.25874559E+02  3.39935803E+01  1.65136020E+00  7.65207580E+00
  33   33   33     Br   35  --   2.13596911E+02  3.46157663E+01 -3.04555392E-01  7.67264632E+00
  34   34   34     Br   35  --   2.57105651E+02  3.40522036E+01 -4.17501673E-02  7.61823932E+00
  35   35   35     Br   35  --   2.39670631E+02  4.61029113E+01 -7.43334178E-01  7.63321842E+00
  36   36   36     Br   35  --   2.25713874E+02  3.40910789E+01 -5.21483049E-01  7.65517245E+00
  37   37   37     Br   35  --   2.39926103E+02  3.40390395E+01 -1.27071256E+00  7.66103187E+00
  38   38   38     Br   35  --   2.22974778E+02  3.41360278E+01 -3.95275469E-01  7.65457595E+00
  39   39   39     Br   35  --   2.62692231E+02  3.40672501E+01 -3.86150543E+00  7.65603805E+00
  40   40   40     Br   35  --   2.17145316E+02  4.95463063E+01 -2.00802667E+00  7.66874954E+00
  41   41   41     Br   35  --   2.15214223E+02  3.40161035E+01  4.25141197E-01  7.67674148E+00
  42   42   42     Br   35  --   2.50479181E+02  3.39863381E+01  1.84712953E-01  7.62316318E+00
  43   43   43     Br   35  --   2.26146328E+02  3.39890497E+01 -6.31684215E-01  7.67278484E+00
  44   44   44     Br   35  --   2.15802405E+02  3.49194919E+01  3.58815352E-01  7.67439905E+00
  45   45   45     Br   35  --   2.60911779E+02  4.11564757E+01 -1.26952660E+00  7.66096783E+00
  46   46   46     Br   35  --   2.37623695E+02  3.42773832E+01  2.21391351E-01  7.64327217E+00
  47   47   47     Br   35  --   2.22862282E+02  3.40197741E+01  5.37951644E-01  7.64848751E+00
  48   48   48     Br   35  --   2.37673880E+02  3.40498454E+01  1.45845551E+00  7.65750081E+00
  49   49   49     Sn   50  --   1.54094188E+02  4.88081114E+01 -6.01189077E-01  1.27427184E+01
  50   50   50     Sn   50  --   1.58260665E+02  4.84571687E+01 -1.68483870E+00  1.27395456E+01
  51   51   51     Sn   50  --   1.48383176E+02  4.70649480E+01  4.43359690E-01  1.27536631E+01
  52   52   52     Sn   50  --   1.58396386E+02  4.70371413E+01 -1.16569707E+00  1.27385847E+01
  53   53   53     Gd   64  --   1.14928181E+02  5.54147978E+01  9.69341384E-02  1.59715834E+01
  54   54   54     Gd   64  --   1.14777282E+02  5.97221161E+01  6.79538276E-01  1.59726283E+01
  55   55   55     Gd   64  --   1.15176611E+02  6.08158675E+01 -6.26512657E-01  1.59689752E+01
  56   56   56     Gd   64  --   1.14712431E+02  6.17474418E+01  5.57828890E-01  1.59739559E+01
  57   57   57     Ho   67  --   1.06794450E+02  6.30148759E+01 -1.15684828E+00  7.03270714E+00
  58   58   58     Ho   67  --   1.07429384E+02  7.73684926E+01 -2.20553327E+00  7.02956095E+00
  59   59   59     Ho   67  --   1.08673493E+02  1.03177059E+02  4.34964147E+00  7.02042538E+00
  60   60   60     Ho   67  --   1.06485396E+02  6.00942752E+01 -3.48609505E-02  7.03146151E+00
------------------------------------------------------------------------------------------------
  Sum                            1.20806396E+04  2.38702110E+03 -1.05749437E-12  5.16000001E+02
```

The error bar is the root of the sum of the squares of the two changes in each element's mean. It covers the settings and the choice between these two functionals, and not the choice of how to divide space.

| Element | First run (e) | Lighter settings (e) | HSE06 (e) | ± |
| --- | --- | --- | --- | --- |
| Gd | +2.015 | +2.015 | +2.028 | 0.014 |
| Ho | +1.966 | +1.964 | +1.971 | 0.008 |
| Sc | +1.895 | +1.894 | +1.944 | 0.050 |
| Sn | +1.222 | +1.226 | +1.256 | 0.031 |
| Br | -0.645 | -0.645 | -0.655 | 0.009 |

Hirshfeld's rule divides space otherwise. It shares the density at each point among the atoms in proportion to their free, neutral densities, and usually gives smaller charges. Here it was applied to the smooth valence density of the first run.

```
* Integrated atomic properties
# Integrable properties 1 to 4
# Id   cp   ncp   Name  Z   mult     Volume            Pop             Lap          electrons
  1    1    1      Sc   21  --   1.90402515E+02  2.10175033E+01  2.98424948E+00  1.06593119E+01
  2    2    2      Sc   21  --   1.89502914E+02  2.09769548E+01  3.00292002E+00  1.06799167E+01
  3    3    3      Sc   21  --   1.91113889E+02  2.07037087E+01  3.00298587E+00  1.06664122E+01
  4    4    4      Sc   21  --   1.91257973E+02  2.01271137E+01  3.00930784E+00  1.06809555E+01
  5    5    5      Br   35  --   1.95935176E+02  3.36924103E+01 -1.01768369E+00  7.12699228E+00
  6    6    6      Br   35  --   2.16565655E+02  3.38247019E+01 -8.79054457E-01  7.14364831E+00
  7    7    7      Br   35  --   1.84889499E+02  3.47756906E+01 -9.71884919E-01  7.15297865E+00
  8    8    8      Br   35  --   1.87578651E+02  3.72148168E+01 -1.07714604E+00  7.11791215E+00
  9    9    9      Br   35  --   2.10077685E+02  3.41519655E+01 -9.05744893E-01  7.17437680E+00
  10   10   10     Br   35  --   1.80039181E+02  3.47089669E+01 -1.11173726E+00  7.10552705E+00
  11   11   11     Br   35  --   1.82511242E+02  3.36267675E+01 -1.05880613E+00  7.11790171E+00
  12   12   12     Br   35  --   2.18499381E+02  3.44882224E+01 -8.73295449E-01  7.15185224E+00
  13   13   13     Br   35  --   1.99407952E+02  3.36886831E+01 -8.07603144E-01  7.18001125E+00
  14   14   14     Br   35  --   1.96733080E+02  3.43449766E+01 -9.92546019E-01  7.14610828E+00
  15   15   15     Br   35  --   1.95318426E+02  4.11377141E+01 -1.00364521E+00  7.12607879E+00
  16   16   16     Br   35  --   1.94196324E+02  3.38294454E+01 -1.03559784E+00  7.12898216E+00
  17   17   17     Br   35  --   2.13130465E+02  3.36796002E+01 -9.34938725E-01  7.13761247E+00
  18   18   18     Br   35  --   1.78340596E+02  3.50529272E+01 -1.07446825E+00  7.12767543E+00
  19   19   19     Br   35  --   1.86791812E+02  3.76352296E+01 -1.00757445E+00  7.13349667E+00
  20   20   20     Br   35  --   2.11184149E+02  3.36302743E+01 -9.26907611E-01  7.17990110E+00
  21   21   21     Br   35  --   1.92540675E+02  3.38474418E+01 -9.48599627E-01  7.16656604E+00
  22   22   22     Br   35  --   1.80984879E+02  3.37975680E+01 -1.03048121E+00  7.13418782E+00
  23   23   23     Br   35  --   2.15780186E+02  3.42187301E+01 -8.92813021E-01  7.14254117E+00
  24   24   24     Br   35  --   1.90826233E+02  3.36801223E+01 -9.18364672E-01  7.15575795E+00
  25   25   25     Br   35  --   1.93571384E+02  3.42324025E+01 -9.27704568E-01  7.15958618E+00
  26   26   26     Br   35  --   1.87945387E+02  3.81811592E+01 -1.04686207E+00  7.12423791E+00
  27   27   27     Br   35  --   1.93388188E+02  3.48360002E+01 -1.01569446E+00  7.12371952E+00
  28   28   28     Br   35  --   2.09085692E+02  3.40523590E+01 -8.69617892E-01  7.16299515E+00
  29   29   29     Br   35  --   1.86284926E+02  3.49478028E+01 -9.79579628E-01  7.15103862E+00
  30   30   30     Br   35  --   1.82028129E+02  3.45545604E+01 -1.16668931E+00  7.09554755E+00
  31   31   31     Br   35  --   2.11053522E+02  3.36516119E+01 -9.95809296E-01  7.16073355E+00
  32   32   32     Br   35  --   1.90705248E+02  3.36008841E+01 -9.93413912E-01  7.13726279E+00
  33   33   33     Br   35  --   1.79560625E+02  3.36517574E+01 -1.08562261E+00  7.12456728E+00
  34   34   34     Br   35  --   2.16343291E+02  3.41148584E+01 -8.71918710E-01  7.14031688E+00
  35   35   35     Br   35  --   2.03189778E+02  3.45726319E+01 -8.23974000E-01  7.18326215E+00
  36   36   36     Br   35  --   1.90300185E+02  3.36231296E+01 -9.95496058E-01  7.14352303E+00
  37   37   37     Br   35  --   2.01299088E+02  3.38963279E+01 -9.73384009E-01  7.13597449E+00
  38   38   38     Br   35  --   1.90184812E+02  3.40688496E+01 -9.85111759E-01  7.13750067E+00
  39   39   39     Br   35  --   2.17522117E+02  3.37670599E+01 -9.45786738E-01  7.13979486E+00
  40   40   40     Br   35  --   1.83266090E+02  3.39234334E+01 -1.02458910E+00  7.14071160E+00
  41   41   41     Br   35  --   1.79853987E+02  3.39664012E+01 -1.11477432E+00  7.10465379E+00
  42   42   42     Br   35  --   2.13556745E+02  3.47474079E+01 -8.45174089E-01  7.15875631E+00
  43   43   43     Br   35  --   1.89539861E+02  3.44280931E+01 -1.01646189E+00  7.14509436E+00
  44   44   44     Br   35  --   1.80751887E+02  3.47766246E+01 -1.07881172E+00  7.12957061E+00
  45   45   45     Br   35  --   2.13500930E+02  4.39445982E+01 -9.29280449E-01  7.18043156E+00
  46   46   46     Br   35  --   2.02905800E+02  3.37239998E+01 -8.89659362E-01  7.16201201E+00
  47   47   47     Br   35  --   1.89511757E+02  3.41426188E+01 -9.20715113E-01  7.15965870E+00
  48   48   48     Br   35  --   1.98426433E+02  3.40186628E+01 -9.83412505E-01  7.13905425E+00
  49   49   49     Sn   50  --   2.34378581E+02  4.78090467E+01  1.69525410E+00  1.36316030E+01
  50   50   50     Sn   50  --   2.36251810E+02  4.77158284E+01  1.68709780E+00  1.36166962E+01
  51   51   51     Sn   50  --   2.14447287E+02  4.80630070E+01  1.71289496E+00  1.36450335E+01
  52   52   52     Sn   50  --   2.35642456E+02  4.79710107E+01  1.69421788E+00  1.36154624E+01
  53   53   53     Gd   64  --   2.26302178E+02  6.43766330E+01  3.26344171E+00  1.76104802E+01
  54   54   54     Gd   64  --   2.26515401E+02  7.02548255E+01  3.28452004E+00  1.76129702E+01
  55   55   55     Gd   64  --   2.28113844E+02  6.08707848E+01  3.30246437E+00  1.76082199E+01
  56   56   56     Gd   64  --   2.26168832E+02  5.99555867E+01  3.26920455E+00  1.76133095E+01
  57   57   57     Ho   67  --   2.05591324E+02  6.21251641E+01  2.75817874E+00  8.52316641E+00
  58   58   58     Ho   67  --   2.08023890E+02  6.54844414E+01  2.80522270E+00  8.53056845E+00
  59   59   59     Ho   67  --   2.38875960E+02  6.38230147E+01  2.70254326E+00  8.49300244E+00
  60   60   60     Ho   67  --   2.02943628E+02  6.66809988E+01  2.77393286E+00  8.52278067E+00
------------------------------------------------------------------------------------------------
  Sum                            1.20806396E+04  2.31640511E+03 -2.31268782E-09  5.16000002E+02
```

critic2 took 17.7 s, reading the grids included, with 16 threads (AMD EPYC).

| Element | Valence | Mean N | Hirshfeld charge (e) | Bader charge (e) |
| --- | --- | --- | --- | --- |
| Gd | 18 | 17.611 | +0.389 | +2.015 |
| Ho | 9 | 8.517 | +0.483 | +1.966 |
| Sc | 11 | 10.672 | +0.328 | +1.895 |
| Sn | 14 | 13.627 | +0.373 | +1.222 |
| Br | 7 | 7.143 | -0.143 | -0.645 |

The nominal charges are oxidation states that were assumed with the composition, and not calculated, so they need not be this structure's. Against them the mean Bader charges are Gd +2.01 for +3 (67%), Ho +1.97 for +3 (66%), Sc +1.89 for +3 (63%), Sn +1.22 for +2 (61%) and Br -0.65 for -1 (65%).

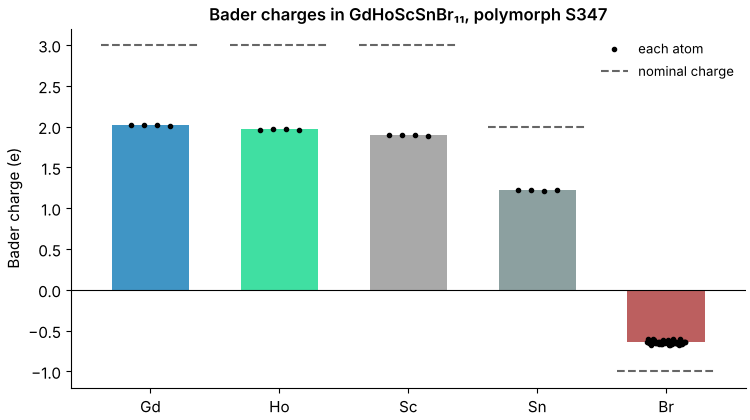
The Bader charge of each atom (dots) and each element's mean (bars), with the assumed nominal charges (dashed).

Neighbours are pairs with no third atom in the sphere that they span, and within 1.2 times either atom's nearest distance, with each distance scaled by the two covalent radii. A contact with under a fifth of the density of the densest one between the same elements is left out, as is one whose line dips twice. Along each pair's straight line the density of all electrons was interpolated, and its least value found. That lies close to the bond critical point of an unbent bond. It is low where closed shells touch, and higher where electrons are shared. Its place divides the distance into two radii.

| Pair | Distance (Å) | In the cell | Least density (e/Å³) | First radius (Å) | Second radius (Å) |
| --- | --- | --- | --- | --- | --- |
| Sc1–Br5 | 2.526 | 1 | 0.389 | 1.14 | 1.39 |
| Sc4–Br41 | 2.543 | 1 | 0.377 | 1.14 | 1.40 |
| Sc2–Br16 | 2.562 | 1 | 0.362 | 1.15 | 1.41 |
| Sc3–Br30 | 2.589 | 1 | 0.351 | 1.17 | 1.42 |
| Sc4–Br19 | 2.596 | 1 | 0.342 | 1.14 | 1.45 |
| Sc2–Br2 | 2.608 | 1 | 0.334 | 1.15 | 1.46 |
| Sc3–Br8 | 2.610 | 1 | 0.336 | 1.15 | 1.46 |
| Sc2–Br24 | 2.624 | 1 | 0.327 | 1.15 | 1.47 |
| Sc4–Br38 | 2.624 | 1 | 0.327 | 1.15 | 1.47 |
| Sc3–Br23 | 2.663 | 1 | 0.300 | 1.17 | 1.49 |
| Sc1–Br13 | 2.665 | 1 | 0.295 | 1.17 | 1.49 |
| Sc3–Br27 | 2.667 | 1 | 0.271 | 1.17 | 1.49 |
| Sc2–Br44 | 2.668 | 1 | 0.295 | 1.17 | 1.49 |
| Sc1–Br11 | 2.672 | 1 | 0.291 | 1.18 | 1.50 |
| Sc3–Br1 | 2.680 | 1 | 0.290 | 1.18 | 1.50 |
| Sc1–Br39 | 2.689 | 1 | 0.281 | 1.18 | 1.51 |
| Sc1–Br35 | 2.690 | 1 | 0.280 | 1.18 | 1.51 |
| Sc4–Br12 | 2.692 | 1 | 0.279 | 1.18 | 1.51 |
| Sc1–Br33 | 2.698 | 1 | 0.275 | 1.19 | 1.51 |
| Sc2–Br22 | 2.724 | 1 | 0.261 | 1.20 | 1.53 |
| Sc4–Br34 | 2.731 | 1 | 0.257 | 1.20 | 1.53 |
| Sc4–Br37 | 2.751 | 1 | 0.240 | 1.21 | 1.54 |
| Sc3–Br26 | 2.755 | 1 | 0.239 | 1.21 | 1.54 |
| Sc2–Br6 | 2.756 | 1 | 0.237 | 1.21 | 1.54 |
| Ho1–Br20 | 2.771 | 1 | 0.318 | 1.30 | 1.47 |
| Ho1–Br42 | 2.772 | 1 | 0.319 | 1.30 | 1.47 |
| Ho2–Br9 | 2.773 | 1 | 0.319 | 1.30 | 1.47 |
| Ho3–Br13 | 2.774 | 1 | 0.316 | 1.30 | 1.47 |
| Ho3–Br35 | 2.780 | 1 | 0.313 | 1.31 | 1.47 |
| Ho2–Br31 | 2.785 | 1 | 0.311 | 1.31 | 1.48 |
| Ho3–Br11 | 2.792 | 1 | 0.305 | 1.31 | 1.48 |
| Ho4–Br21 | 2.793 | 1 | 0.305 | 1.31 | 1.48 |
| Ho3–Br33 | 2.796 | 1 | 0.303 | 1.31 | 1.48 |
| Ho4–Br43 | 2.796 | 1 | 0.302 | 1.31 | 1.48 |
| Ho3–Br27 | 2.801 | 1 | 0.276 | 1.34 | 1.46 |
| Ho3–Br17 | 2.817 | 1 | 0.287 | 1.32 | 1.49 |
| Ho2–Br3 | 2.860 | 1 | 0.267 | 1.34 | 1.52 |
| Ho2–Br25 | 2.861 | 1 | 0.266 | 1.34 | 1.52 |
| Ho1–Br28 | 2.883 | 1 | 0.254 | 1.36 | 1.53 |
| Ho1–Br36 | 2.890 | 1 | 0.250 | 1.36 | 1.53 |
| Ho1–Br14 | 2.899 | 1 | 0.245 | 1.36 | 1.54 |
| Ho2–Br17 | 2.910 | 1 | 0.236 | 1.37 | 1.54 |
| Ho4–Br18 | 2.910 | 1 | 0.240 | 1.37 | 1.54 |
| Ho2–Br39 | 2.926 | 1 | 0.228 | 1.38 | 1.55 |
| Ho1–Br6 | 2.932 | 1 | 0.227 | 1.38 | 1.55 |
| Ho4–Br40 | 2.945 | 1 | 0.224 | 1.38 | 1.56 |
| Ho4–Br15 | 2.965 | 1 | 0.213 | 1.39 | 1.57 |
| Ho4–Br37 | 2.970 | 1 | 0.208 | 1.40 | 1.57 |
| Ho4–Br34 | 3.002 | 1 | 0.197 | 1.38 | 1.62 |
| Ho2–Br29 | 3.070 | 1 | 0.164 | 1.41 | 1.66 |
| Ho1–Br18 | 3.094 | 1 | 0.157 | 1.42 | 1.67 |
| Ho4–Br36 | 3.133 | 1 | 0.145 | 1.44 | 1.69 |
| Gd4–Br32 | 2.825 | 1 | 0.296 | 1.36 | 1.47 |
| Gd4–Br10 | 2.826 | 1 | 0.296 | 1.36 | 1.47 |
| Gd1–Br10 | 2.831 | 1 | 0.293 | 1.36 | 1.47 |
| Gd2–Br43 | 2.835 | 1 | 0.290 | 1.36 | 1.47 |
| Gd1–Br32 | 2.837 | 1 | 0.289 | 1.36 | 1.48 |
| Gd2–Br21 | 2.838 | 1 | 0.288 | 1.36 | 1.48 |
| Gd3–Br20 | 2.854 | 1 | 0.281 | 1.37 | 1.48 |
| Gd3–Br42 | 2.863 | 1 | 0.277 | 1.37 | 1.49 |
| Gd2–Br15 | 2.936 | 1 | 0.238 | 1.38 | 1.56 |
| Gd4–Br29 | 2.938 | 1 | 0.237 | 1.38 | 1.56 |
| Gd2–Br18 | 2.944 | 1 | 0.234 | 1.38 | 1.56 |
| Gd4–Br7 | 2.949 | 1 | 0.231 | 1.39 | 1.56 |
| Gd1–Br29 | 2.956 | 1 | 0.229 | 1.39 | 1.57 |
| Gd1–Br7 | 2.961 | 1 | 0.225 | 1.39 | 1.57 |
| Gd2–Br37 | 2.969 | 1 | 0.220 | 1.40 | 1.57 |
| Gd4–Br4 | 2.974 | 1 | 0.218 | 1.40 | 1.58 |
| Gd3–Br36 | 2.978 | 1 | 0.218 | 1.40 | 1.58 |
| Gd2–Br40 | 2.979 | 1 | 0.218 | 1.40 | 1.58 |
| Gd1–Br4 | 2.986 | 1 | 0.212 | 1.40 | 1.58 |
| Gd3–Br14 | 2.996 | 1 | 0.209 | 1.41 | 1.59 |
| Gd4–Br26 | 2.996 | 1 | 0.207 | 1.41 | 1.59 |
| Gd3–Br22 | 3.002 | 1 | 0.207 | 1.41 | 1.59 |
| Gd3–Br6 | 3.004 | 1 | 0.204 | 1.41 | 1.59 |
| Gd1–Br26 | 3.008 | 1 | 0.202 | 1.41 | 1.59 |
| Gd3–Br28 | 3.018 | 1 | 0.200 | 1.42 | 1.60 |
| Gd4–Br25 | 3.045 | 1 | 0.187 | 1.43 | 1.61 |
| Gd1–Br3 | 3.063 | 1 | 0.181 | 1.44 | 1.62 |
| Gd2–Br14 | 3.082 | 1 | 0.171 | 1.45 | 1.63 |
| Gd3–Br40 | 3.093 | 1 | 0.167 | 1.45 | 1.64 |
| Gd1–Br1 | 3.240 | 1 | 0.123 | 1.49 | 1.75 |
| Gd2–Br12 | 3.273 | 1 | 0.115 | 1.51 | 1.77 |
| Gd4–Br23 | 3.367 | 1 | 0.093 | 1.55 | 1.82 |
| Sn3–Br9 | 2.856 | 1 | 0.273 | 1.34 | 1.51 |
| Sn3–Br31 | 2.871 | 1 | 0.267 | 1.35 | 1.52 |
| Sn1–Br30 | 2.873 | 1 | 0.266 | 1.35 | 1.52 |
| Sn4–Br2 | 2.878 | 1 | 0.263 | 1.35 | 1.53 |
| Sn2–Br19 | 2.888 | 1 | 0.258 | 1.36 | 1.53 |
| Sn1–Br8 | 2.895 | 1 | 0.257 | 1.36 | 1.53 |
| Sn2–Br38 | 2.895 | 1 | 0.257 | 1.36 | 1.53 |
| Sn4–Br24 | 2.912 | 1 | 0.249 | 1.37 | 1.54 |
| Sn4–Br44 | 2.946 | 1 | 0.234 | 1.38 | 1.56 |
| Sn1–Br5 | 2.947 | 1 | 0.221 | 1.41 | 1.53 |
| Sn1–Br23 | 2.953 | 1 | 0.231 | 1.39 | 1.57 |
| Sn1–Br4 | 2.964 | 1 | 0.221 | 1.39 | 1.57 |
| Sn1–Br1 | 2.978 | 1 | 0.222 | 1.40 | 1.58 |
| Sn2–Br12 | 2.989 | 1 | 0.216 | 1.40 | 1.58 |
| Sn2–Br34 | 2.991 | 1 | 0.216 | 1.41 | 1.59 |
| Sn3–Br7 | 3.004 | 1 | 0.203 | 1.41 | 1.59 |
| Sn2–Br15 | 3.020 | 1 | 0.198 | 1.42 | 1.60 |
| Sn4–Br22 | 3.032 | 1 | 0.202 | 1.43 | 1.61 |
| Sn4–Br28 | 3.044 | 1 | 0.189 | 1.43 | 1.61 |
| Sn3–Br25 | 3.058 | 1 | 0.192 | 1.44 | 1.62 |
| Sn3–Br3 | 3.061 | 1 | 0.191 | 1.44 | 1.62 |
| Sn2–Br16 | 3.068 | 1 | 0.182 | 1.47 | 1.60 |
| Sn4–Br41 | 3.085 | 1 | 0.175 | 1.48 | 1.60 |
| Sn3–Br39 | 3.219 | 1 | 0.144 | 1.55 | 1.67 |
| Sn3–Br17 | 3.248 | 1 | 0.136 | 1.56 | 1.69 |
| Gd3–Ho1 | 3.965 | 1 | 0.071 | 1.90 | 2.06 |
| Gd2–Ho4 | 3.976 | 1 | 0.072 | 1.91 | 2.07 |
| Gd1–Gd4 | 3.972 | 1 | 0.068 | 1.99 | 1.99 |
| Gd1–Gd4 | 4.000 | 1 | 0.069 | 1.96 | 2.04 |
| Sc4–Sn2 | 3.884 | 1 | 0.068 | 1.86 | 2.02 |
| Sc2–Sn4 | 3.918 | 1 | 0.066 | 1.88 | 2.04 |
| Ho2–Sn3 | 3.993 | 1 | 0.061 | 1.92 | 2.08 |

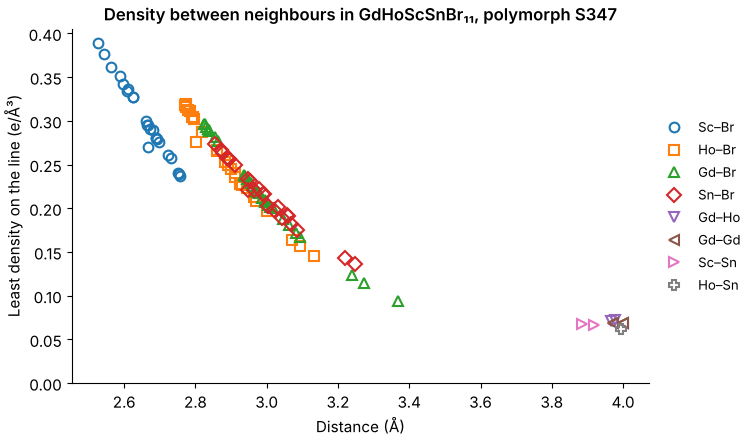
The least electron density on the straight line between each pair of neighbours, against their distance.

This is the density in e/Å³ along the densest contact of each pair of elements, against the share of the way from the first atom to the second.

| Share | Sc–Br, 2.53 Å | Ho–Br, 2.77 Å | Gd–Br, 2.82 Å | Sn–Br, 2.86 Å | Gd–Ho, 3.98 Å | Gd–Gd, 4.00 Å | Sc–Sn, 3.88 Å | Ho–Sn, 3.99 Å |
| --- | --- | --- | --- | --- | --- | --- | --- | --- |
| 0.15 | 8.05 | 23.3 | 21.5 | 19.3 | 5.46 | 5.36 | 3.6 | 5.7 |
| 0.20 | 5.36 | 7.41 | 6.56 | 7.54 | 2.02 | 1.97 | 1.13 | 1.93 |
| 0.25 | 2.88 | 3.45 | 3.15 | 2.65 | 0.701 | 0.68 | 0.334 | 0.62 |
| 0.30 | 1.41 | 1.65 | 1.58 | 1.05 | 0.252 | 0.243 | 0.133 | 0.215 |
| 0.35 | 0.716 | 0.8 | 0.786 | 0.527 | 0.116 | 0.113 | 0.0841 | 0.102 |
| 0.40 | 0.45 | 0.445 | 0.436 | 0.34 | 0.0806 | 0.0782 | 0.0718 | 0.0709 |
| 0.45 | 0.389 | 0.329 | 0.31 | 0.278 | 0.0726 | 0.0702 | 0.0681 | 0.0625 |
| 0.50 | 0.431 | 0.332 | 0.305 | 0.284 | 0.0721 | 0.0691 | 0.0682 | 0.0618 |
| 0.55 | 0.543 | 0.409 | 0.376 | 0.345 | 0.0736 | 0.0702 | 0.0756 | 0.0679 |
| 0.60 | 0.729 | 0.556 | 0.514 | 0.468 | 0.0807 | 0.0784 | 0.0973 | 0.0869 |
| 0.65 | 0.995 | 0.79 | 0.739 | 0.678 | 0.11 | 0.113 | 0.147 | 0.131 |
| 0.70 | 1.37 | 1.13 | 1.07 | 0.997 | 0.225 | 0.243 | 0.264 | 0.234 |
| 0.75 | 2.08 | 1.65 | 1.57 | 1.49 | 0.638 | 0.679 | 0.577 | 0.508 |
| 0.80 | 4.89 | 3.25 | 3.01 | 2.87 | 1.97 | 1.97 | 1.73 | 1.5 |
| 0.85 | 20 | 12.8 | 11.7 | 11.1 | 5.78 | 5.36 | 6.92 | 6.13 |

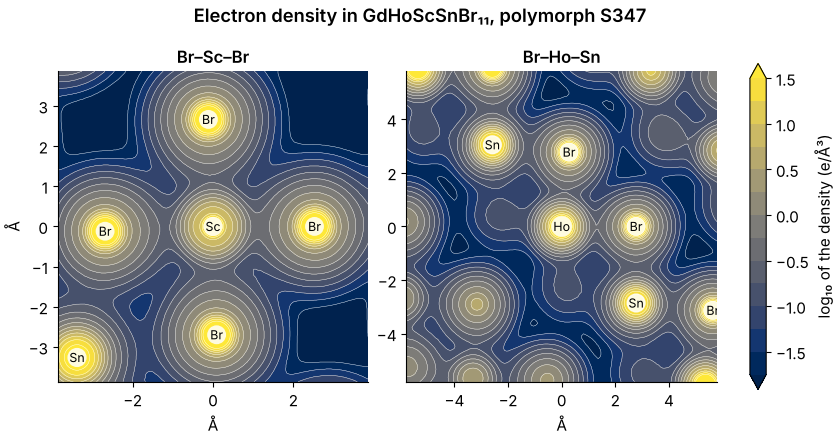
The density of all electrons in planes through Br–Sc–Br and Br–Ho–Sn, with contours a quarter of a decade apart. Atoms within 0.35 Å of a plane are labelled.

The electron localisation function, ELF, is near 1 where electrons pair, 0.5 in a uniform gas, and near 0 between closed shells. It was found from the smooth valence orbitals, as the mean of the two spins', on a grid of 48×80×108 points, so it is only qualitative near a nucleus, and means nothing inside the cores. These are its values along the same lines.

| Share | Sc–Br | Ho–Br | Gd–Br | Sn–Br | Gd–Ho | Gd–Gd | Sc–Sn | Ho–Sn |
| --- | --- | --- | --- | --- | --- | --- | --- | --- |
| 0.25 | 0.85 | 0.33 | 0.80 | 0.22 | 0.53 | 0.53 | 0.21 | 0.26 |
| 0.30 | 0.68 | 0.36 | 0.72 | 0.32 | 0.17 | 0.16 | 0.04 | 0.09 |
| 0.35 | 0.36 | 0.30 | 0.52 | 0.31 | 0.04 | 0.04 | 0.03 | 0.04 |
| 0.40 | 0.18 | 0.23 | 0.25 | 0.26 | 0.04 | 0.04 | 0.05 | 0.04 |
| 0.45 | 0.24 | 0.24 | 0.16 | 0.28 | 0.06 | 0.06 | 0.06 | 0.05 |
| 0.50 | 0.48 | 0.43 | 0.29 | 0.41 | 0.07 | 0.06 | 0.07 | 0.05 |
| 0.55 | 0.72 | 0.69 | 0.59 | 0.59 | 0.06 | 0.06 | 0.07 | 0.06 |
| 0.60 | 0.82 | 0.82 | 0.79 | 0.75 | 0.04 | 0.04 | 0.12 | 0.10 |
| 0.65 | 0.85 | 0.87 | 0.85 | 0.83 | 0.04 | 0.04 | 0.21 | 0.19 |
| 0.70 | 0.85 | 0.87 | 0.87 | 0.85 | 0.10 | 0.17 | 0.29 | 0.28 |
| 0.75 | 0.82 | 0.85 | 0.85 | 0.85 | 0.26 | 0.53 | 0.35 | 0.35 |

| Pair | Mean ELF where the density is least |
| --- | --- |
| Sc–Br | 0.19 |
| Ho–Br | 0.24 |
| Gd–Br | 0.16 |
| Sn–Br | 0.27 |
| Gd–Ho | 0.06 |
| Gd–Gd | 0.06 |
| Sc–Sn | 0.06 |
| Ho–Sn | 0.05 |

Its maxima above 0.6 that lie over 0.45 Å from every nucleus mark bonding pairs, lone pairs, or the closed outer shell of an anion or a cation. One this close to a heavy atom can lie inside its core. In a void with almost no density the function is unreliable. Those over 0.5 Å beyond the nearest atom's covalent radius aren't listed. This is the highest beside each site.

| Nearest site | ELF | Fractional position | Distance (Å) | Next nearest | Its distance (Å) |
| --- | --- | --- | --- | --- | --- |
| Br40 | 0.91 | 0.458 0.450 0.139 | 0.81 | Br25 | 3.13 |
| Br6 | 0.91 | 0.812 0.838 0.880 | 0.84 | Br11 | 3.12 |
| Br14 | 0.91 | 0.750 0.800 0.065 | 0.88 | Br29 | 3.07 |
| Br18 | 0.91 | 0.979 0.450 0.139 | 0.79 | Br3 | 3.13 |
| Br36 | 0.91 | 0.250 0.800 0.056 | 0.83 | Br7 | 3.17 |
| Br37 | 0.91 | 0.417 0.412 0.306 | 0.78 | Br10 | 3.06 |
| Br26 | 0.91 | 0.667 0.900 0.324 | 0.88 | Br12 | 2.97 |
| Br34 | 0.91 | 0.188 0.738 0.389 | 0.79 | Br4 | 3.07 |
| Br22 | 0.91 | 0.583 0.500 0.815 | 0.86 | Br17 | 3.02 |
| Br28 | 0.91 | 0.271 0.825 0.880 | 0.79 | Br33 | 3.25 |
| Br15 | 0.91 | 0.917 0.412 0.324 | 0.85 | Br1 | 3.15 |
| Br12 | 0.91 | 0.625 0.738 0.398 | 0.80 | Br26 | 3.07 |
| Br3 | 0.91 | 0.000 0.300 0.065 | 0.84 | Br18 | 3.13 |
| Br25 | 0.91 | 0.500 0.300 0.065 | 0.83 | Br40 | 3.12 |
| Br29 | 0.91 | 0.729 0.938 0.139 | 0.88 | Br14 | 3.07 |
| Br4 | 0.91 | 0.188 0.912 0.315 | 0.81 | Br34 | 3.07 |
| Br1 | 0.91 | 0.875 0.238 0.398 | 0.83 | Sc3 | 3.17 |
| Br23 | 0.91 | 0.438 0.238 0.407 | 0.84 | Sc3 | 3.16 |
| Br11 | 0.91 | 0.854 0.000 0.778 | 0.82 | Br2 | 3.16 |
| Br44 | 0.91 | 0.042 0.500 0.787 | 0.85 | Br39 | 3.15 |
| Br39 | 0.91 | 0.062 0.325 0.889 | 0.82 | Br42 | 3.14 |
| Br38 | 0.91 | 0.125 0.350 0.454 | 0.81 | Sc4 | 3.12 |
| Br7 | 0.91 | 0.229 0.938 0.139 | 0.90 | Br36 | 3.04 |
| Br33 | 0.91 | 0.312 0.012 0.778 | 0.79 | Sc1 | 3.06 |
| Br42 | 0.91 | 0.250 0.438 0.009 | 0.85 | Br18 | 3.17 |
| Br43 | 0.91 | 0.438 0.800 0.259 | 0.84 | Br34 | 3.11 |
| Br17 | 0.91 | 0.542 0.325 0.880 | 0.80 | Br22 | 3.12 |
| Br13 | 0.91 | 0.854 0.400 0.704 | 0.83 | Br16 | 3.15 |
| Br24 | 0.91 | 0.562 0.888 0.750 | 0.83 | Sc2 | 3.11 |
| Br20 | 0.91 | 0.792 0.462 0.935 | 0.81 | Br22 | 3.06 |
| Br21 | 0.91 | 0.958 0.812 0.194 | 0.83 | Br29 | 3.21 |
| Br32 | 0.91 | 0.708 0.300 0.194 | 0.81 | Br25 | 3.07 |
| Br9 | 0.91 | 0.000 0.938 0.009 | 0.86 | Br29 | 3.17 |
| Br35 | 0.91 | 0.333 0.400 0.731 | 0.84 | Sc1 | 3.12 |
| Br10 | 0.91 | 0.208 0.312 0.204 | 0.81 | Gd1 | 3.29 |
| Br19 | 0.91 | 0.604 0.375 0.546 | 0.80 | Sc4 | 3.14 |
| Br2 | 0.91 | 0.083 0.888 0.713 | 0.84 | Sc2 | 3.10 |
| Br8 | 0.90 | 0.854 0.862 0.546 | 0.86 | Sc3 | 3.10 |
| Br31 | 0.90 | 0.542 0.962 0.926 | 0.81 | Sn3 | 3.18 |
| Br30 | 0.90 | 0.396 0.862 0.556 | 0.83 | Sc3 | 3.12 |
| Br16 | 0.90 | 0.688 0.562 0.639 | 0.84 | Sc2 | 3.00 |
| Br41 | 0.90 | 0.208 0.675 0.565 | 0.85 | Sc4 | 2.99 |
| Br5 | 0.90 | 0.250 0.162 0.593 | 0.81 | Sc1 | 2.92 |
| Br27 | 0.90 | 0.750 0.138 0.583 | 0.84 | Sc3 | 2.85 |
| Sc4 | 0.88 | 0.396 0.512 0.435 | 0.53 | Br37 | 2.26 |
| Sc3 | 0.88 | 0.646 0.025 0.435 | 0.56 | Br26 | 2.20 |
| Sc2 | 0.88 | 0.833 0.712 0.769 | 0.54 | Br6 | 2.24 |
| Sc1 | 0.88 | 0.042 0.175 0.750 | 0.54 | Br11 | 2.13 |
| Gd4 | 0.82 | 0.438 0.125 0.259 | 0.65 | Br10 | 2.59 |
| Gd2 | 0.82 | 0.667 0.612 0.259 | 0.64 | Br43 | 2.64 |
| Gd1 | 0.82 | 0.958 0.125 0.259 | 0.63 | Br10 | 2.55 |
| Gd3 | 0.82 | 0.458 0.675 0.972 | 0.66 | Br36 | 2.45 |

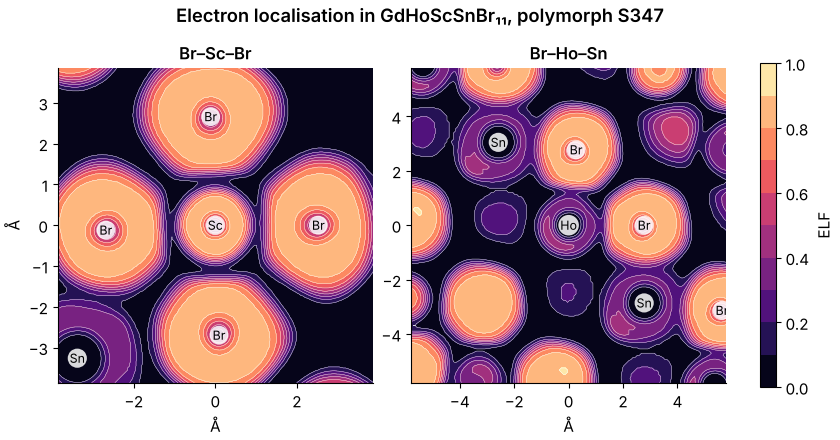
The electron localisation function of the valence electrons in planes through Br–Sc–Br and Br–Ho–Sn. Atoms within 0.35 Å of a plane are labelled, and values inside their cores mean nothing. Any specks or ragged edges where the density is low are numerical noise.

VASP averages an electron's electrostatic energy in the smooth density over a small sphere round each nucleus. Between atoms of one element, a lower energy tends to bind the core electrons more tightly. It isn't a core level, which also feels exchange and correlation, and the true shape of the atom's own shells inside its sphere. So calculated core levels can split by more or less. These are VASP's values in eV, with the atoms in order of atomic number.

```
 average (electrostatic) potential at core
       1-106.8591       2-106.5929       3-106.8775       4-106.6103       5 -68.1507
       6 -67.9487       7 -68.0357       8 -68.4166       9 -67.7107      10 -68.5048
      11 -68.3684      12 -67.9013      13 -67.8412      14 -68.1168      15 -68.2255
      16 -68.1045      17 -68.1253      18 -68.3224      19 -68.3376      20 -67.7182
      21 -68.0930      22 -68.3543      23 -67.9602      24 -68.0125      25 -68.1218
      26 -68.0733      27 -68.1576      28 -67.7032      29 -68.0670      30 -68.5803
      31 -68.0766      32 -68.2875      33 -68.3357      34 -68.0014      35 -67.8405
      36 -68.0709      37 -68.2227      38 -68.1347      39 -68.1408      40 -68.3119
      41 -68.5670      42 -67.7706      43 -68.1232      44 -68.3237      45 -67.7297
      46 -68.0066      47 -68.0825      48 -67.9982      49 -84.2000      50 -84.2903
      51 -84.2483      52 -84.2719      53 -90.3648      54 -90.3335      55 -90.3189
      56 -90.3300      57 -40.0005      58 -39.8238      59 -39.9210      60 -40.0972
```

| Site | Energy at the core (eV) | Below the element's mean (eV) | Madelung potential of the Bader charges (V) | Of the nominal charges (V) |
| --- | --- | --- | --- | --- |
| Gd1 | -90.365 | +0.03 | -12.79 | -19.48 |
| Gd2 | -90.334 | 0.00 | -12.78 | -19.35 |
| Gd3 | -90.319 | -0.02 | -12.85 | -19.38 |
| Gd4 | -90.330 | -0.01 | -12.79 | -19.50 |
| Ho1 | -40.001 | +0.04 | -12.81 | -19.78 |
| Ho2 | -39.824 | -0.14 | -13.33 | -20.43 |
| Ho3 | -39.921 | -0.04 | -13.21 | -19.83 |
| Ho4 | -40.097 | +0.14 | -12.71 | -19.66 |
| Sc1 | -106.859 | +0.12 | -13.46 | -20.87 |
| Sc2 | -106.593 | -0.14 | -13.87 | -21.69 |
| Sc3 | -106.877 | +0.14 | -13.76 | -21.59 |
| Sc4 | -106.610 | -0.12 | -13.80 | -21.66 |
| Sn1 | -84.200 | -0.05 | -9.11 | -14.68 |
| Sn2 | -84.290 | +0.04 | -9.18 | -14.62 |
| Sn3 | -84.248 | 0.00 | -8.75 | -14.21 |
| Sn4 | -84.272 | +0.02 | -9.26 | -14.67 |
| Br1 | -68.151 | +0.04 | +5.84 | +9.10 |
| Br2 | -67.949 | -0.16 | +4.54 | +7.71 |
| Br3 | -68.036 | -0.08 | +5.66 | +8.54 |
| Br4 | -68.417 | +0.30 | +6.25 | +9.32 |
| Br5 | -67.711 | -0.40 | +5.33 | +8.76 |
| Br6 | -68.505 | +0.39 | +6.89 | +10.36 |
| Br7 | -68.368 | +0.26 | +5.94 | +8.79 |
| Br8 | -67.901 | -0.21 | +4.80 | +8.04 |
| Br9 | -67.841 | -0.27 | +4.43 | +7.15 |
| Br10 | -68.117 | 0.00 | +5.61 | +8.12 |
| Br11 | -68.225 | +0.11 | +6.38 | +9.97 |
| Br12 | -68.105 | -0.01 | +5.92 | +9.26 |
| Br13 | -68.125 | +0.01 | +5.89 | +9.46 |
| Br14 | -68.322 | +0.21 | +6.61 | +9.58 |
| Br15 | -68.338 | +0.22 | +5.99 | +9.12 |
| Br16 | -67.718 | -0.39 | +5.24 | +8.65 |
| Br17 | -68.093 | -0.02 | +6.31 | +9.81 |
| Br18 | -68.354 | +0.24 | +6.60 | +9.64 |
| Br19 | -67.960 | -0.15 | +4.69 | +7.91 |
| Br20 | -68.013 | -0.10 | +5.60 | +8.44 |
| Br21 | -68.122 | +0.01 | +5.70 | +8.43 |
| Br22 | -68.073 | -0.04 | +6.16 | +9.75 |
| Br23 | -68.158 | +0.04 | +5.75 | +9.00 |
| Br24 | -67.703 | -0.41 | +4.54 | +7.62 |
| Br25 | -68.067 | -0.05 | +5.75 | +8.66 |
| Br26 | -68.580 | +0.47 | +7.17 | +10.53 |
| Br27 | -68.077 | -0.04 | +6.14 | +9.45 |
| Br28 | -68.287 | +0.17 | +5.89 | +9.07 |
| Br29 | -68.336 | +0.22 | +6.55 | +9.41 |
| Br30 | -68.001 | -0.11 | +4.71 | +7.96 |
| Br31 | -67.841 | -0.27 | +4.55 | +7.22 |
| Br32 | -68.071 | -0.04 | +5.73 | +8.30 |
| Br33 | -68.223 | +0.11 | +6.18 | +9.75 |
| Br34 | -68.135 | +0.02 | +6.08 | +9.60 |
| Br35 | -68.141 | +0.03 | +5.92 | +9.47 |
| Br36 | -68.312 | +0.20 | +6.49 | +9.46 |
| Br37 | -68.567 | +0.45 | +6.99 | +10.44 |
| Br38 | -67.771 | -0.34 | +4.36 | +7.42 |
| Br39 | -68.123 | +0.01 | +6.36 | +10.01 |
| Br40 | -68.324 | +0.21 | +6.63 | +9.58 |
| Br41 | -67.730 | -0.38 | +5.24 | +8.63 |
| Br42 | -68.007 | -0.11 | +5.39 | +8.20 |
| Br43 | -68.082 | -0.03 | +5.68 | +8.42 |
| Br44 | -67.998 | -0.11 | +5.62 | +9.11 |

The Madelung potentials are Ewald sums over point charges at the other nuclei. A higher one binds electrons more tightly, but it leaves out the atom's own charge and the shapes of its neighbours, so it need not follow small shifts. Their energy, E = ½ Σ qV, is -4.32 eV per atom with the Bader charges and -10.33 with the nominal ones.

## Thermal expansion and heat capacity of polymorph S347

The phonons here are calculated in the learned interatomic potential that was used for the structure search.

A harmonic crystal doesn't expand. A real one does because its frequencies change with strain, so that straining it can lower the phonons' free energy at the cost of some elastic energy. Two routes are taken. The first expands to first order about the static structure, which gives every direction. The second finds the least of the free energy over several volumes, which also gives the bulk modulus against temperature, but it keeps the static shape of the cell at each volume. Neither includes the change of frequency that the phonons' own amplitudes bring.

### Polymorph S347

The structure (P1, 60 atoms) was taken from DFT and relaxed again in the learned potential, since phonons need a structure at rest in the forces that are used. Its volume went from 29.836 to 29.679 Å³ per atom, a change of −0.5%, and the furthest that an atom moved within the cell was 0.136 Å. The conventional cell is then a = 7.978, b = 12.722 and c = 17.827 Å, with α = 82.6°, β = 83.0° and γ = 90.0°.

The force constants come from moving each of the 60 atoms of the primitive cell by ±0.02 Å along three axes, in a supercell of 1380 atoms whose shortest repeat is 36.1 Å. On a mesh of 10×6×4 wave vectors, which avoids Γ, the frequencies reach 8.82 THz and average 3.42 THz. The lowest is 0.11 THz, so none on this mesh is imaginary.

The softest interpolated modes were calculated again in supercells that hold their wave vectors, which are given in the conventional cell's reciprocal axes.

| q | Atoms in the supercell | Lowest mode as interpolated (THz) | Calculated directly (THz) |
| --- | --- | --- | --- |
| (0, 0, 1/2) | 120 | 0.18i | 0.27 |

The mesh's modes are spread as follows, per atom of the crystal. Each mode is divided among the elements by their shares of its kinetic energy.

| Frequency (THz) | All | Sc | Br | Sn | Gd | Ho |
| --- | --- | --- | --- | --- | --- | --- |
| 0.00 to 0.29 | 0.0053 | 0.0002 | 0.0034 | 0.0005 | 0.0006 | 0.0006 |
| 0.29 to 0.59 | 0.0304 | 0.0009 | 0.0197 | 0.0043 | 0.0027 | 0.0028 |
| 0.59 to 0.88 | 0.0828 | 0.0017 | 0.0559 | 0.0108 | 0.0055 | 0.0088 |
| 0.88 to 1.18 | 0.1185 | 0.0026 | 0.0796 | 0.0131 | 0.0094 | 0.0137 |
| 1.18 to 1.47 | 0.1714 | 0.0037 | 0.1121 | 0.0192 | 0.0160 | 0.0203 |
| 1.47 to 1.76 | 0.1787 | 0.0035 | 0.1075 | 0.0263 | 0.0213 | 0.0202 |
| 1.76 to 2.06 | 0.1822 | 0.0063 | 0.1261 | 0.0219 | 0.0143 | 0.0136 |
| 2.06 to 2.35 | 0.1846 | 0.0044 | 0.1376 | 0.0168 | 0.0123 | 0.0135 |
| 2.35 to 2.65 | 0.1704 | 0.0025 | 0.1310 | 0.0132 | 0.0133 | 0.0104 |
| 2.65 to 2.94 | 0.1539 | 0.0029 | 0.1196 | 0.0136 | 0.0095 | 0.0084 |
| 2.94 to 3.24 | 0.1957 | 0.0050 | 0.1590 | 0.0127 | 0.0106 | 0.0083 |
| 3.24 to 3.53 | 0.1581 | 0.0029 | 0.1378 | 0.0069 | 0.0063 | 0.0043 |
| 3.53 to 3.82 | 0.2015 | 0.0028 | 0.1793 | 0.0072 | 0.0069 | 0.0054 |
| 3.82 to 4.12 | 0.2031 | 0.0021 | 0.1797 | 0.0068 | 0.0073 | 0.0072 |
| 4.12 to 4.41 | 0.2314 | 0.0017 | 0.2022 | 0.0067 | 0.0123 | 0.0084 |
| 4.41 to 4.71 | 0.1240 | 0.0019 | 0.0971 | 0.0076 | 0.0085 | 0.0089 |
| 4.71 to 5.00 | 0.1274 | 0.0015 | 0.1023 | 0.0022 | 0.0108 | 0.0105 |
| 5.00 to 5.29 | 0.1343 | 0.0010 | 0.1025 | 0.0037 | 0.0110 | 0.0161 |
| 5.29 to 5.59 | 0.1204 | 0.0008 | 0.0886 | 0.0024 | 0.0165 | 0.0122 |
| 5.59 to 5.88 | 0.0260 | 0.0002 | 0.0168 | 0.0008 | 0.0038 | 0.0043 |
| 6.76 to 7.06 | 0.0167 | 0.0121 | 0.0038 | 0.0001 | 0.0004 | 0.0003 |
| 7.06 to 7.35 | 0.0100 | 0.0073 | 0.0025 | 0.0000 | 0.0000 | 0.0002 |
| 7.35 to 7.65 | 0.0514 | 0.0385 | 0.0110 | 0.0008 | 0.0002 | 0.0010 |
| 7.65 to 7.94 | 0.0419 | 0.0316 | 0.0086 | 0.0012 | 0.0001 | 0.0004 |
| 7.94 to 8.23 | 0.0300 | 0.0230 | 0.0061 | 0.0007 | 0.0001 | 0.0001 |
| 8.23 to 8.53 | 0.0201 | 0.0156 | 0.0041 | 0.0003 | 0.0001 | 0.0001 |
| 8.53 to 8.82 | 0.0299 | 0.0233 | 0.0060 | 0.0003 | 0.0001 | 0.0001 |

#### Heat capacity and entropy

With x = hν/kT, a mode adds k·x²eˣ/(eˣ − 1)² to the heat capacity, k[x/(eˣ − 1) − ln(1 − e⁻ˣ)] to the entropy, and hν/2 + kT ln(1 − e⁻ˣ) to the free energy. These are averaged over the mesh, and given per atom. The mean square frequency is 14.85 THz², which corresponds to a Debye temperature of (h/k)·√(5⟨ν²⟩/3) = 239 K.

| T (K) | Free energy (meV) | Energy (meV) | Entropy (k) | Cv (k) | Cv (J/(g K)) |
| --- | --- | --- | --- | --- | --- |
| 0 | 21.20 | 21.20 | 0.0000 | 0.0000 | 0.0000 |
| 30 | 20.84 | 21.94 | 0.4280 | 0.7879 | 0.0720 |
| 40 | 20.35 | 22.78 | 0.7057 | 1.1547 | 0.1055 |
| 50 | 19.62 | 23.92 | 0.9987 | 1.4739 | 0.1347 |
| 75 | 16.68 | 27.76 | 1.7130 | 2.0362 | 0.1861 |
| 100 | 12.29 | 32.52 | 2.3472 | 2.3589 | 0.2156 |
| 125 | 6.63 | 37.83 | 2.8959 | 2.5504 | 0.2331 |
| 150 | −0.13 | 43.46 | 3.3723 | 2.6702 | 0.2440 |
| 200 | −16.43 | 55.29 | 4.1611 | 2.8033 | 0.2562 |
| 250 | −35.77 | 67.52 | 4.7946 | 2.8704 | 0.2623 |
| 300 | −57.59 | 79.98 | 5.3216 | 2.9085 | 0.2658 |
| 350 | −81.51 | 92.57 | 5.7718 | 2.9321 | 0.2679 |
| 400 | −107.25 | 105.24 | 6.1645 | 2.9477 | 0.2694 |
| 450 | −134.57 | 117.96 | 6.5123 | 2.9585 | 0.2704 |
| 500 | −163.32 | 130.73 | 6.8244 | 2.9663 | 0.2711 |
| 600 | −224.53 | 156.34 | 7.3662 | 2.9765 | 0.2720 |
| 700 | −290.03 | 182.01 | 7.8256 | 2.9827 | 0.2726 |
| 800 | −359.22 | 207.74 | 8.2241 | 2.9867 | 0.2729 |
| 900 | −431.64 | 233.49 | 8.5761 | 2.9895 | 0.2732 |
| 1000 | −506.92 | 259.26 | 8.8912 | 2.9915 | 0.2734 |

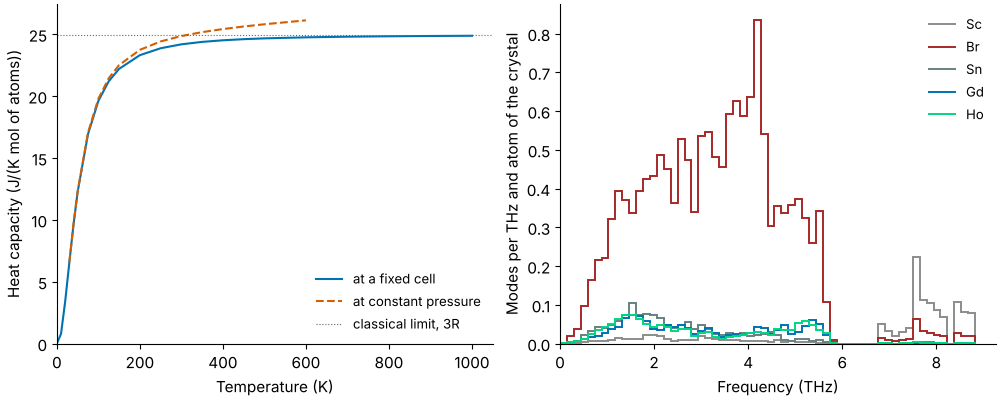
The lattice's heat capacity in S347 (left), and the density of the phonons from which it comes, divided among the elements by their shares of each mode's kinetic energy (right). The curve at constant pressure ends before the strain from warming passes 1.7% in the mean or 3% in one direction.

#### Stiffness

The cell was strained by ±0.6% in each of the six Voigt directions, with shears as engineering strains, and its atoms were relaxed each time. x, y and z are the Cartesian axes in which the conventional cell's unit vectors are a = (1.000, 0.000, 0.000), b = (0.000, 1.000, 0.000), c = (0.122, 0.128, 0.984). Stresses are in GPa, and positive in tension.

| Strain | xx | yy | zz | yz | xz | xy | Energy (meV/atom) | Largest shift (Å) |
| --- | --- | --- | --- | --- | --- | --- | --- | --- |
| +xx | 0.330 | 0.038 | 0.063 | 0.009 | 0.002 | 0.000 | 0.189 | 0.063 |
| −xx | −0.348 | −0.043 | −0.072 | −0.010 | −0.004 | 0.000 | 0.195 | 0.051 |
| +yy | 0.038 | 0.119 | 0.045 | 0.006 | 0.006 | −0.001 | 0.067 | 0.030 |
| −yy | −0.043 | −0.131 | −0.049 | −0.006 | −0.007 | 0.001 | 0.076 | 0.028 |
| +zz | 0.062 | 0.043 | 0.203 | 0.015 | 0.000 | 0.001 | 0.116 | 0.087 |
| −zz | −0.074 | −0.052 | −0.229 | −0.012 | 0.000 | −0.001 | 0.128 | 0.073 |
| +yz | 0.009 | 0.004 | 0.013 | 0.039 | −0.001 | 0.000 | 0.026 | 0.013 |
| −yz | −0.010 | −0.007 | −0.014 | −0.039 | 0.000 | 0.000 | 0.026 | 0.013 |
| +xz | 0.002 | 0.006 | −0.003 | 0.000 | 0.053 | 0.000 | 0.029 | 0.058 |
| −xz | −0.004 | −0.007 | −0.003 | 0.001 | −0.052 | 0.000 | 0.033 | 0.065 |
| +xy | 0.000 | −0.003 | 0.000 | −0.001 | 0.000 | 0.039 | 0.025 | 0.015 |
| −xy | −0.001 | −0.001 | −0.002 | 0.000 | 0.000 | −0.039 | 0.025 | 0.015 |

Each column of the stiffness is the difference between two such stresses over 0.012. So C₁₁ = (0.330 − (−0.348))/0.012 = 56.5 GPa. Making the matrix symmetric and giving it the relaxed structure's symmetry changes no entry by more than 0.1 GPa.

| C (GPa) | xx | yy | zz | yz | xz | xy |
| --- | --- | --- | --- | --- | --- | --- |
| xx | 56.5 | 6.7 | 11.3 | 1.6 | 0.5 | 0.0 |
| yy | 6.7 | 20.9 | 7.9 | 1.0 | 1.1 | −0.2 |
| zz | 11.3 | 7.9 | 36.0 | 2.3 | 0.0 | 0.2 |
| yz | 1.6 | 1.0 | 2.3 | 6.5 | −0.1 | −0.1 |
| xz | 0.5 | 1.1 | 0.0 | −0.1 | 8.7 | 0.0 |
| xy | 0.0 | −0.2 | 0.2 | −0.1 | 0.0 | 6.4 |

Its least eigenvalue is 6.3 GPa, so it resists every strain. Its inverse is the compliance S, and one over the sum of S's upper left nine entries is the static bulk modulus under even pressure, 15.1 GPa.

#### Grüneisen parameters

The force constants were calculated again in each of the twelve strained cells. A mode with eigenvector e and angular frequency ω then has γᵢ = −⟨e|∂D/∂εᵢ|e⟩/(2ω²) = −∂ln ω/∂εᵢ, where D is the dynamical matrix, and its volume parameter is the mean of γ along x, y and z. The optical modes at Γ are these. Modes within 0.005 THz share their mean. No separate long-range electric term is added to the phonons, so the splitting of longitudinal from transverse optical modes is missing at Γ and rough near it.

| Mode | THz | Mostly | γ xx | γ yy | γ zz | γ volume |
| --- | --- | --- | --- | --- | --- | --- |
| 4 | 0.53 | Br 73% | 1.69 | 4.21 | 3.54 | 3.15 |
| 5 | 0.59 | Br 60% | 2.87 | 5.49 | 4.80 | 4.39 |
| 6 | 0.67 | Br 69% | 1.58 | 2.96 | 7.34 | 3.96 |
| 7 | 0.69 | Br 69% | 1.63 | 4.11 | 2.42 | 2.72 |
| 8 | 0.74 | Br 65% | 2.32 | 3.46 | 5.47 | 3.75 |
| 9 | 0.82 | Br 70% | 5.92 | 4.84 | 7.88 | 6.21 |
| 10 | 0.85 | Br 68% | 6.24 | 4.75 | 6.91 | 5.97 |
| 11 | 0.90 | Br 71% | 3.76 | 3.48 | 7.32 | 4.85 |
| 12 | 0.98 | Br 65% | −1.32 | 0.79 | 0.15 | −0.13 |
| 13 | 1.04 | Br 57% | 2.57 | 6.14 | 1.79 | 3.50 |
| 14 | 1.07 | Br 69% | 1.21 | 4.05 | 3.66 | 2.97 |
| 15 | 1.13 | Br 67% | 2.11 | 3.03 | 4.81 | 3.32 |
| 16 | 1.18 | Br 71% | −0.06 | 1.57 | 3.55 | 1.69 |
| 17 | 1.21 | Br 51% | 0.63 | 0.91 | 2.03 | 1.19 |
| 18 | 1.27 | Br 57% | 1.16 | 1.41 | 3.58 | 2.05 |
| 19 | 1.28 | Br 79% | 1.41 | 2.45 | 2.94 | 2.27 |
| 20 | 1.34 | Br 71% | 2.57 | 2.02 | 6.17 | 3.59 |
| 21 | 1.35 | Br 68% | 2.96 | 1.76 | 3.79 | 2.83 |
| 22 | 1.38 | Br 59% | 1.38 | 0.72 | 2.61 | 1.57 |
| 23 | 1.38 | Br 66% | 1.38 | 0.72 | 2.61 | 1.57 |
| 24 | 1.43 | Br 42% | 0.66 | 0.30 | 3.13 | 1.37 |
| 25 | 1.48 | Br 50% | 1.83 | 0.41 | 1.75 | 1.33 |
| 26 | 1.52 | Br 64% | 1.59 | 0.87 | 2.83 | 1.76 |
| 27 | 1.56 | Br 50% | 1.21 | 0.76 | 1.78 | 1.25 |
| 28 | 1.58 | Br 51% | 0.93 | 0.53 | 1.11 | 0.86 |
| 29 | 1.59 | Br 54% | 0.66 | 0.40 | 1.46 | 0.84 |
| 30 | 1.60 | Br 50% | 1.33 | 0.75 | 2.72 | 1.60 |
| 31 | 1.62 | Br 54% | 1.47 | 0.85 | 1.91 | 1.41 |
| 32 | 1.64 | Br 43% | 1.28 | 0.43 | 1.40 | 1.04 |
| 33 | 1.66 | Br 77% | 0.69 | 0.72 | 1.15 | 0.85 |
| 34 | 1.68 | Br 55% | 1.16 | 1.02 | 2.55 | 1.57 |
| 35 | 1.71 | Br 49% | 0.45 | 0.52 | 2.41 | 1.13 |
| 36 | 1.74 | Br 58% | 0.71 | 0.89 | 2.68 | 1.42 |
| 37 | 1.75 | Br 60% | −0.39 | 0.13 | 1.60 | 0.44 |
| 38 | 1.78 | Br 71% | 1.06 | 0.94 | 1.81 | 1.27 |
| 39 | 1.80 | Br 62% | −0.75 | 0.09 | 2.16 | 0.50 |
| 40 | 1.83 | Br 78% | 1.01 | 0.74 | 2.77 | 1.51 |
| 41 | 1.84 | Br 78% | 0.75 | 1.10 | 1.78 | 1.21 |
| 42 | 1.93 | Br 66% | −0.46 | 0.28 | 1.55 | 0.46 |
| 43 | 1.95 | Br 67% | 0.30 | 0.82 | 1.93 | 1.01 |
| 44 | 1.95 | Br 66% | 0.30 | 0.82 | 1.93 | 1.01 |
| 45 | 1.97 | Br 50% | −0.74 | 0.15 | 1.69 | 0.37 |
| 46 | 2.01 | Br 64% | 0.36 | 0.59 | 1.14 | 0.69 |
| 47 | 2.04 | Br 72% | −0.30 | 0.21 | 1.38 | 0.43 |
| 48 | 2.08 | Br 80% | −0.06 | 0.63 | 3.27 | 1.28 |
| 49 | 2.11 | Br 68% | 0.60 | 0.55 | 1.25 | 0.80 |
| 50 | 2.12 | Br 85% | −0.19 | 0.40 | 1.64 | 0.62 |
| 51 | 2.19 | Br 79% | 1.10 | 0.86 | 2.30 | 1.42 |
| 52 | 2.19 | Br 79% | 0.71 | 0.64 | 1.52 | 0.96 |
| 53 | 2.24 | Br 83% | 1.22 | 0.76 | 2.64 | 1.54 |
| 54 | 2.27 | Br 80% | 1.37 | 0.99 | 2.77 | 1.71 |
| 55 | 2.28 | Br 71% | 1.01 | 0.66 | 2.32 | 1.33 |
| 56 | 2.32 | Br 70% | 0.68 | 0.70 | 1.78 | 1.05 |
| 57 | 2.33 | Br 76% | 1.11 | 0.92 | 2.20 | 1.41 |
| 58 | 2.37 | Br 67% | 0.66 | 0.43 | 1.54 | 0.87 |
| 59 | 2.41 | Br 73% | 0.54 | 0.63 | 1.46 | 0.88 |
| 60 | 2.44 | Br 79% | 1.42 | 0.71 | 0.86 | 0.99 |
| 61 | 2.46 | Br 83% | 1.53 | 0.67 | 0.76 | 0.99 |
| 62 | 2.47 | Br 79% | 1.41 | 0.70 | 0.64 | 0.92 |
| 63 | 2.49 | Br 82% | 1.83 | 0.76 | 1.26 | 1.28 |
| 64 | 2.52 | Br 87% | 1.71 | 0.92 | 1.35 | 1.33 |
| 65 | 2.55 | Br 85% | 1.09 | 0.50 | 1.52 | 1.03 |
| 66 | 2.56 | Br 80% | 1.19 | 0.66 | 1.39 | 1.08 |
| 67 | 2.56 | Br 81% | 1.19 | 0.66 | 1.39 | 1.08 |
| 68 | 2.60 | Br 87% | 0.10 | 0.39 | 1.72 | 0.74 |
| 69 | 2.69 | Br 78% | 0.84 | 0.40 | 0.89 | 0.71 |
| 70 | 2.72 | Br 78% | 1.08 | 0.78 | 0.80 | 0.89 |
| 71 | 2.77 | Br 78% | 0.22 | 0.42 | 1.51 | 0.72 |
| 72 | 2.80 | Br 77% | 1.05 | 0.62 | 0.77 | 0.81 |
| 73 | 2.83 | Br 77% | 1.42 | 0.59 | 0.54 | 0.85 |
| 74 | 2.86 | Br 78% | 0.49 | 0.53 | 0.95 | 0.66 |
| 75 | 2.89 | Br 81% | 0.84 | 0.77 | 0.77 | 0.79 |
| 76 | 2.94 | Br 76% | 1.48 | 0.56 | 1.02 | 1.02 |
| 77 | 2.95 | Br 70% | 1.32 | 0.50 | 1.02 | 0.95 |
| 78 | 2.98 | Br 78% | 1.15 | 0.16 | −0.04 | 0.42 |
| 79 | 3.00 | Br 81% | 0.63 | 0.77 | 1.19 | 0.86 |
| 80 | 3.03 | Br 76% | 1.52 | 0.51 | 0.97 | 1.00 |
| 81 | 3.07 | Br 81% | 0.60 | 0.55 | 0.29 | 0.48 |
| 82 | 3.09 | Br 85% | 1.21 | 0.82 | 0.48 | 0.84 |
| 83 | 3.11 | Br 85% | 0.94 | 0.88 | 1.42 | 1.08 |
| 84 | 3.13 | Br 82% | 0.63 | 0.59 | 1.06 | 0.76 |
| 85 | 3.15 | Br 80% | 0.68 | 0.69 | 0.90 | 0.76 |
| 86 | 3.17 | Br 79% | 0.61 | 0.57 | 0.73 | 0.64 |
| 87 | 3.18 | Br 82% | 0.13 | 0.40 | 0.72 | 0.42 |
| 88 | 3.20 | Br 83% | 0.60 | 0.53 | 1.00 | 0.71 |
| 89 | 3.22 | Br 82% | 0.57 | 0.54 | 0.70 | 0.60 |
| 90 | 3.27 | Br 94% | 1.19 | 0.71 | 0.59 | 0.83 |
| 91 | 3.29 | Br 90% | 1.28 | 0.59 | 0.50 | 0.79 |
| 92 | 3.31 | Br 86% | 1.13 | 0.71 | 0.72 | 0.85 |
| 93 | 3.35 | Br 89% | 1.08 | 0.65 | 0.65 | 0.79 |
| 94 | 3.35 | Br 87% | 1.08 | 0.65 | 0.65 | 0.79 |
| 95 | 3.38 | Br 88% | 1.06 | 0.66 | 0.46 | 0.73 |
| 96 | 3.40 | Br 88% | 1.07 | 0.49 | 0.56 | 0.71 |
| 97 | 3.44 | Br 91% | 1.17 | 0.75 | 0.90 | 0.94 |
| 98 | 3.45 | Br 86% | 0.95 | 0.53 | 0.87 | 0.78 |
| 99 | 3.49 | Br 97% | 1.06 | 0.49 | 0.15 | 0.57 |
| 100 | 3.51 | Br 91% | 1.51 | 0.63 | 0.58 | 0.91 |
| 101 | 3.52 | Br 94% | 1.38 | 0.43 | 0.60 | 0.80 |
| 102 | 3.56 | Br 89% | 1.62 | 0.63 | 0.69 | 0.98 |
| 103 | 3.61 | Br 86% | 0.95 | 0.59 | 0.64 | 0.73 |
| 104 | 3.62 | Br 89% | 0.82 | 0.54 | 0.77 | 0.71 |
| 105 | 3.64 | Br 86% | 1.06 | 0.50 | 0.74 | 0.77 |
| 106 | 3.65 | Br 84% | 1.18 | 0.55 | 0.56 | 0.77 |
| 107 | 3.67 | Br 81% | 0.57 | 0.47 | 0.71 | 0.59 |
| 108 | 3.70 | Br 97% | 0.92 | 0.58 | 0.72 | 0.74 |
| 109 | 3.72 | Br 89% | 0.97 | 0.58 | 0.68 | 0.74 |
| 110 | 3.77 | Br 87% | 1.31 | 0.71 | 0.98 | 1.00 |
| 111 | 3.81 | Br 87% | 1.25 | 0.53 | 0.71 | 0.83 |
| 112 | 3.84 | Br 87% | 1.43 | 0.52 | 0.50 | 0.82 |
| 113 | 3.85 | Br 86% | 1.38 | 0.55 | 0.75 | 0.89 |
| 114 | 3.86 | Br 92% | 1.13 | 0.59 | 0.76 | 0.83 |
| 115 | 3.89 | Br 86% | 1.34 | 0.37 | 0.43 | 0.71 |
| 116 | 3.93 | Br 86% | 1.25 | 0.33 | 0.57 | 0.72 |
| 117 | 3.96 | Br 88% | 1.27 | 0.48 | 0.90 | 0.88 |
| 118 | 3.97 | Br 86% | 1.43 | 0.56 | 0.95 | 0.98 |
| 119 | 3.99 | Br 91% | 1.56 | 0.47 | 0.98 | 1.00 |
| 120 | 4.02 | Br 89% | 1.48 | 0.45 | 0.67 | 0.87 |
| 121 | 4.05 | Br 93% | 1.26 | 0.56 | 0.64 | 0.82 |
| 122 | 4.06 | Br 90% | 1.27 | 0.63 | 0.40 | 0.76 |
| 123 | 4.10 | Br 92% | 1.19 | 0.57 | 0.64 | 0.80 |
| 124 | 4.12 | Br 91% | 0.88 | 0.48 | 0.47 | 0.61 |
| 125 | 4.14 | Br 86% | 1.15 | 0.47 | 0.50 | 0.71 |
| 126 | 4.14 | Br 91% | 1.23 | 0.51 | 0.73 | 0.82 |
| 127 | 4.16 | Br 90% | 0.85 | 0.45 | 0.60 | 0.64 |
| 128 | 4.17 | Br 92% | 0.95 | 0.45 | 0.57 | 0.66 |
| 129 | 4.19 | Br 91% | 0.92 | 0.49 | 0.77 | 0.73 |
| 130 | 4.19 | Br 92% | 1.08 | 0.51 | 0.46 | 0.68 |
| 131 | 4.24 | Br 89% | 1.09 | 0.53 | 0.59 | 0.74 |
| 132 | 4.26 | Br 93% | 1.02 | 0.43 | 0.57 | 0.67 |
| 133 | 4.26 | Br 87% | 1.02 | 0.43 | 0.57 | 0.67 |
| 134 | 4.27 | Br 79% | 0.83 | 0.53 | 0.59 | 0.65 |
| 135 | 4.32 | Br 83% | 1.04 | 0.44 | 0.49 | 0.66 |
| 136 | 4.34 | Br 85% | 1.06 | 0.43 | 0.49 | 0.66 |
| 137 | 4.36 | Br 89% | 0.62 | 0.39 | 1.08 | 0.70 |
| 138 | 4.40 | Br 83% | 0.81 | 0.34 | 1.09 | 0.75 |
| 139 | 4.41 | Br 89% | 0.87 | 0.30 | 0.38 | 0.52 |
| 140 | 4.45 | Br 81% | 1.30 | 0.39 | 1.03 | 0.91 |
| 141 | 4.51 | Br 80% | 1.10 | 0.40 | 0.68 | 0.73 |
| 142 | 4.55 | Br 69% | 1.67 | 0.29 | 0.14 | 0.70 |
| 143 | 4.59 | Br 68% | 1.70 | 0.33 | 0.50 | 0.84 |
| 144 | 4.61 | Br 71% | 1.73 | 0.37 | 0.68 | 0.93 |
| 145 | 4.66 | Br 90% | 0.93 | 0.36 | 0.72 | 0.67 |
| 146 | 4.68 | Br 89% | 0.89 | 0.27 | 0.83 | 0.66 |
| 147 | 4.70 | Br 91% | 0.67 | 0.33 | 0.77 | 0.59 |
| 148 | 4.80 | Br 87% | 0.92 | 0.23 | 0.56 | 0.57 |
| 149 | 4.86 | Br 92% | 0.38 | 0.21 | 0.84 | 0.48 |
| 150 | 4.89 | Br 70% | 1.31 | 0.53 | 0.54 | 0.79 |
| 151 | 4.96 | Br 90% | 0.58 | 0.21 | 0.90 | 0.56 |
| 152 | 4.97 | Br 95% | 0.52 | 0.23 | 0.96 | 0.57 |
| 153 | 5.00 | Br 91% | −0.04 | 0.04 | 0.94 | 0.32 |
| 154 | 5.06 | Br 87% | 0.19 | 0.26 | 1.27 | 0.57 |
| 155 | 5.15 | Br 60% | 1.17 | 0.24 | 0.21 | 0.54 |
| 156 | 5.18 | Br 84% | 0.53 | 0.27 | 0.96 | 0.58 |
| 157 | 5.21 | Br 80% | 0.42 | 0.18 | 0.81 | 0.47 |
| 158 | 5.22 | Br 66% | 0.93 | 0.36 | 0.57 | 0.62 |
| 159 | 5.29 | Br 65% | 1.39 | 0.13 | 0.32 | 0.61 |
| 160 | 5.33 | Br 74% | 0.72 | 0.24 | 0.73 | 0.56 |
| 161 | 5.37 | Br 65% | 1.07 | 0.33 | 0.39 | 0.59 |
| 162 | 5.41 | Br 77% | 0.79 | 0.42 | 0.86 | 0.69 |
| 163 | 5.43 | Br 65% | 1.19 | 0.40 | 0.42 | 0.67 |
| 164 | 5.48 | Br 63% | 1.31 | 0.42 | 0.41 | 0.71 |
| 165 | 5.52 | Br 81% | 0.76 | 0.19 | 0.74 | 0.56 |
| 166 | 5.55 | Br 81% | 0.72 | 0.31 | 0.72 | 0.58 |
| 167 | 5.58 | Br 84% | 0.55 | 0.26 | 0.72 | 0.51 |
| 168 | 5.77 | Br 54% | 1.35 | 0.26 | 0.20 | 0.60 |
| 169 | 6.98 | Sc 72% | 0.18 | 0.36 | 2.39 | 0.98 |
| 170 | 7.38 | Sc 71% | 1.11 | 0.04 | −0.27 | 0.30 |
| 171 | 7.48 | Sc 74% | 1.31 | 0.05 | 0.09 | 0.48 |
| 172 | 7.58 | Sc 74% | 0.55 | 0.08 | −0.12 | 0.17 |
| 173 | 7.60 | Sc 74% | 0.56 | −0.02 | 0.10 | 0.21 |
| 174 | 7.78 | Sc 71% | 1.18 | 0.19 | 0.21 | 0.53 |
| 175 | 7.84 | Sc 74% | 1.02 | 0.26 | 0.29 | 0.52 |
| 176 | 7.89 | Sc 76% | 0.79 | 0.16 | 0.07 | 0.34 |
| 177 | 8.14 | Sc 72% | 0.95 | 0.07 | 0.20 | 0.40 |
| 178 | 8.41 | Sc 77% | −0.32 | −0.19 | 0.36 | −0.05 |
| 179 | 8.50 | Sc 77% | −0.02 | 0.17 | 1.20 | 0.45 |
| 180 | 8.62 | Sc 76% | −0.41 | −0.13 | −0.09 | −0.21 |

Over the whole mesh, with the branches numbered by frequency at each wave vector:

| Branch | Range (THz) | Mean γ | Its standard deviation | Heat capacity at 300 K (k) | Mostly |
| --- | --- | --- | --- | --- | --- |
| 1 | 0.11 to 0.57 | 4.63 | 3.45 | 1.000 | Br 64% |
| 2 | 0.16 to 0.71 | 3.14 | 0.89 | 0.999 | Br 66% |
| 3 | 0.21 to 0.78 | 3.20 | 1.43 | 0.999 | Br 66% |
| 4 | 0.43 to 0.84 | 2.70 | 1.25 | 0.999 | Br 67% |
| 5 | 0.53 to 0.88 | 2.78 | 1.28 | 0.999 | Br 68% |
| 6 | 0.62 to 0.98 | 2.80 | 1.18 | 0.999 | Br 68% |
| 7 | 0.68 to 1.01 | 3.69 | 1.67 | 0.998 | Br 67% |
| 8 | 0.75 to 1.03 | 3.65 | 1.28 | 0.998 | Br 67% |
| 9 | 0.80 to 1.05 | 3.06 | 1.11 | 0.998 | Br 65% |
| 10 | 0.85 to 1.08 | 2.86 | 0.69 | 0.998 | Br 65% |
| 11 | 0.87 to 1.10 | 2.98 | 0.75 | 0.998 | Br 67% |
| 12 | 0.94 to 1.14 | 2.63 | 0.79 | 0.998 | Br 67% |
| 13 | 0.96 to 1.18 | 2.82 | 0.76 | 0.997 | Br 68% |
| 14 | 0.99 to 1.20 | 2.86 | 0.81 | 0.997 | Br 70% |
| 15 | 1.10 to 1.22 | 2.73 | 0.80 | 0.997 | Br 71% |
| 16 | 1.17 to 1.25 | 2.45 | 0.62 | 0.997 | Br 71% |
| 17 | 1.22 to 1.28 | 2.30 | 0.50 | 0.997 | Br 68% |
| 18 | 1.23 to 1.31 | 2.21 | 0.43 | 0.997 | Br 69% |
| 19 | 1.27 to 1.33 | 2.14 | 0.43 | 0.996 | Br 67% |
| 20 | 1.30 to 1.36 | 2.00 | 0.42 | 0.996 | Br 64% |
| 21 | 1.32 to 1.39 | 1.90 | 0.50 | 0.996 | Br 64% |
| 22 | 1.35 to 1.42 | 1.81 | 0.39 | 0.996 | Br 64% |
| 23 | 1.38 to 1.46 | 1.80 | 0.44 | 0.996 | Br 62% |
| 24 | 1.42 to 1.47 | 1.58 | 0.24 | 0.996 | Br 60% |
| 25 | 1.44 to 1.50 | 1.39 | 0.26 | 0.995 | Br 57% |
| 26 | 1.47 to 1.52 | 1.49 | 0.26 | 0.995 | Br 60% |
| 27 | 1.50 to 1.58 | 1.31 | 0.22 | 0.995 | Br 55% |
| 28 | 1.53 to 1.60 | 1.34 | 0.26 | 0.995 | Br 54% |
| 29 | 1.56 to 1.61 | 1.27 | 0.33 | 0.995 | Br 56% |
| 30 | 1.58 to 1.66 | 1.16 | 0.32 | 0.994 | Br 58% |
| 31 | 1.61 to 1.68 | 1.03 | 0.33 | 0.994 | Br 63% |
| 32 | 1.64 to 1.72 | 1.01 | 0.25 | 0.994 | Br 61% |
| 33 | 1.66 to 1.76 | 1.01 | 0.24 | 0.994 | Br 62% |
| 34 | 1.67 to 1.76 | 0.97 | 0.27 | 0.994 | Br 66% |
| 35 | 1.71 to 1.78 | 0.95 | 0.18 | 0.994 | Br 67% |
| 36 | 1.73 to 1.84 | 0.98 | 0.34 | 0.993 | Br 68% |
| 37 | 1.75 to 1.86 | 1.06 | 0.25 | 0.993 | Br 68% |
| 38 | 1.77 to 1.91 | 0.98 | 0.25 | 0.993 | Br 67% |
| 39 | 1.80 to 1.93 | 1.03 | 0.18 | 0.993 | Br 68% |
| 40 | 1.82 to 1.95 | 0.98 | 0.25 | 0.993 | Br 66% |
| 41 | 1.84 to 1.97 | 0.94 | 0.24 | 0.992 | Br 67% |
| 42 | 1.88 to 1.99 | 1.07 | 0.22 | 0.992 | Br 70% |
| 43 | 1.91 to 2.02 | 1.04 | 0.17 | 0.992 | Br 72% |
| 44 | 1.93 to 2.05 | 1.03 | 0.18 | 0.992 | Br 71% |
| 45 | 1.96 to 2.09 | 0.95 | 0.29 | 0.991 | Br 70% |
| 46 | 1.98 to 2.10 | 0.95 | 0.24 | 0.991 | Br 70% |
| 47 | 2.03 to 2.13 | 0.88 | 0.25 | 0.991 | Br 73% |
| 48 | 2.05 to 2.15 | 0.98 | 0.21 | 0.991 | Br 74% |
| 49 | 2.09 to 2.17 | 1.02 | 0.21 | 0.990 | Br 74% |
| 50 | 2.11 to 2.20 | 1.08 | 0.20 | 0.990 | Br 74% |
| 51 | 2.13 to 2.22 | 1.10 | 0.14 | 0.990 | Br 73% |
| 52 | 2.15 to 2.26 | 1.16 | 0.13 | 0.990 | Br 75% |
| 53 | 2.18 to 2.28 | 1.15 | 0.17 | 0.990 | Br 74% |
| 54 | 2.20 to 2.30 | 1.19 | 0.21 | 0.989 | Br 75% |
| 55 | 2.24 to 2.33 | 1.22 | 0.30 | 0.989 | Br 76% |
| 56 | 2.27 to 2.35 | 1.13 | 0.15 | 0.989 | Br 75% |
| 57 | 2.30 to 2.37 | 1.20 | 0.21 | 0.988 | Br 74% |
| 58 | 2.32 to 2.39 | 1.10 | 0.17 | 0.988 | Br 71% |
| 59 | 2.39 to 2.43 | 1.11 | 0.13 | 0.988 | Br 76% |
| 60 | 2.42 to 2.45 | 0.90 | 0.08 | 0.987 | Br 76% |
| 61 | 2.44 to 2.50 | 1.04 | 0.21 | 0.987 | Br 77% |
| 62 | 2.47 to 2.54 | 0.93 | 0.13 | 0.987 | Br 78% |
| 63 | 2.50 to 2.56 | 0.90 | 0.20 | 0.986 | Br 79% |
| 64 | 2.52 to 2.59 | 1.17 | 0.15 | 0.986 | Br 78% |
| 65 | 2.54 to 2.62 | 1.04 | 0.16 | 0.986 | Br 79% |
| 66 | 2.56 to 2.64 | 0.97 | 0.17 | 0.986 | Br 77% |
| 67 | 2.58 to 2.67 | 0.86 | 0.13 | 0.985 | Br 79% |
| 68 | 2.60 to 2.68 | 0.89 | 0.16 | 0.985 | Br 78% |
| 69 | 2.64 to 2.71 | 0.88 | 0.09 | 0.985 | Br 76% |
| 70 | 2.66 to 2.73 | 0.92 | 0.06 | 0.985 | Br 77% |
| 71 | 2.70 to 2.78 | 0.91 | 0.08 | 0.984 | Br 77% |
| 72 | 2.71 to 2.80 | 0.83 | 0.09 | 0.984 | Br 77% |
| 73 | 2.72 to 2.84 | 0.76 | 0.11 | 0.984 | Br 77% |
| 74 | 2.74 to 2.87 | 0.86 | 0.11 | 0.983 | Br 78% |
| 75 | 2.77 to 2.90 | 0.74 | 0.12 | 0.983 | Br 77% |
| 76 | 2.79 to 2.96 | 0.77 | 0.06 | 0.982 | Br 79% |
| 77 | 2.82 to 2.99 | 0.68 | 0.09 | 0.982 | Br 77% |
| 78 | 2.92 to 3.01 | 0.81 | 0.13 | 0.982 | Br 81% |
| 79 | 2.94 to 3.04 | 0.77 | 0.13 | 0.981 | Br 81% |
| 80 | 2.96 to 3.06 | 0.81 | 0.15 | 0.981 | Br 81% |
| 81 | 2.97 to 3.08 | 0.76 | 0.12 | 0.981 | Br 82% |
| 82 | 2.99 to 3.11 | 0.76 | 0.10 | 0.980 | Br 81% |
| 83 | 3.04 to 3.14 | 0.82 | 0.13 | 0.980 | Br 82% |
| 84 | 3.06 to 3.15 | 0.81 | 0.16 | 0.980 | Br 82% |
| 85 | 3.09 to 3.19 | 0.78 | 0.13 | 0.979 | Br 81% |
| 86 | 3.10 to 3.20 | 0.80 | 0.15 | 0.979 | Br 81% |
| 87 | 3.14 to 3.23 | 0.76 | 0.10 | 0.979 | Br 81% |
| 88 | 3.18 to 3.25 | 0.80 | 0.16 | 0.978 | Br 83% |
| 89 | 3.21 to 3.26 | 0.73 | 0.07 | 0.978 | Br 82% |
| 90 | 3.24 to 3.30 | 0.81 | 0.07 | 0.977 | Br 85% |
| 91 | 3.27 to 3.32 | 0.81 | 0.07 | 0.977 | Br 85% |
| 92 | 3.30 to 3.38 | 0.86 | 0.09 | 0.977 | Br 88% |
| 93 | 3.33 to 3.39 | 0.79 | 0.10 | 0.976 | Br 87% |
| 94 | 3.35 to 3.44 | 0.81 | 0.13 | 0.976 | Br 88% |
| 95 | 3.37 to 3.47 | 0.72 | 0.09 | 0.975 | Br 87% |
| 96 | 3.39 to 3.54 | 0.77 | 0.06 | 0.975 | Br 88% |
| 97 | 3.42 to 3.56 | 0.81 | 0.07 | 0.974 | Br 88% |
| 98 | 3.45 to 3.60 | 0.84 | 0.05 | 0.974 | Br 88% |
| 99 | 3.48 to 3.62 | 0.75 | 0.07 | 0.974 | Br 91% |
| 100 | 3.50 to 3.65 | 0.79 | 0.04 | 0.973 | Br 90% |
| 101 | 3.52 to 3.67 | 0.82 | 0.07 | 0.973 | Br 89% |
| 102 | 3.55 to 3.70 | 0.84 | 0.09 | 0.973 | Br 89% |
| 103 | 3.57 to 3.71 | 0.79 | 0.06 | 0.972 | Br 88% |
| 104 | 3.61 to 3.72 | 0.77 | 0.08 | 0.972 | Br 88% |
| 105 | 3.63 to 3.75 | 0.78 | 0.08 | 0.971 | Br 89% |
| 106 | 3.66 to 3.77 | 0.80 | 0.11 | 0.971 | Br 88% |
| 107 | 3.67 to 3.79 | 0.82 | 0.08 | 0.971 | Br 88% |
| 108 | 3.70 to 3.82 | 0.81 | 0.05 | 0.970 | Br 92% |
| 109 | 3.71 to 3.84 | 0.81 | 0.05 | 0.970 | Br 89% |
| 110 | 3.76 to 3.86 | 0.86 | 0.08 | 0.970 | Br 87% |
| 111 | 3.80 to 3.88 | 0.82 | 0.05 | 0.969 | Br 88% |
| 112 | 3.83 to 3.90 | 0.78 | 0.05 | 0.969 | Br 88% |
| 113 | 3.85 to 3.91 | 0.79 | 0.03 | 0.968 | Br 88% |
| 114 | 3.87 to 3.95 | 0.77 | 0.05 | 0.968 | Br 88% |
| 115 | 3.89 to 3.97 | 0.76 | 0.08 | 0.968 | Br 90% |
| 116 | 3.93 to 3.99 | 0.76 | 0.07 | 0.967 | Br 87% |
| 117 | 3.96 to 4.02 | 0.77 | 0.09 | 0.967 | Br 88% |
| 118 | 3.97 to 4.04 | 0.79 | 0.10 | 0.966 | Br 88% |
| 119 | 4.00 to 4.05 | 0.80 | 0.11 | 0.966 | Br 88% |
| 120 | 4.02 to 4.08 | 0.76 | 0.07 | 0.966 | Br 88% |
| 121 | 4.05 to 4.11 | 0.75 | 0.05 | 0.965 | Br 89% |
| 122 | 4.07 to 4.14 | 0.73 | 0.06 | 0.965 | Br 89% |
| 123 | 4.10 to 4.15 | 0.74 | 0.07 | 0.965 | Br 90% |
| 124 | 4.11 to 4.17 | 0.71 | 0.05 | 0.964 | Br 90% |
| 125 | 4.13 to 4.18 | 0.71 | 0.06 | 0.964 | Br 90% |
| 126 | 4.14 to 4.19 | 0.73 | 0.05 | 0.964 | Br 90% |
| 127 | 4.15 to 4.21 | 0.71 | 0.07 | 0.963 | Br 89% |
| 128 | 4.16 to 4.23 | 0.73 | 0.06 | 0.963 | Br 89% |
| 129 | 4.17 to 4.25 | 0.72 | 0.06 | 0.963 | Br 88% |
| 130 | 4.20 to 4.29 | 0.67 | 0.04 | 0.962 | Br 88% |
| 131 | 4.22 to 4.32 | 0.69 | 0.04 | 0.962 | Br 88% |
| 132 | 4.25 to 4.35 | 0.70 | 0.03 | 0.962 | Br 87% |
| 133 | 4.26 to 4.40 | 0.66 | 0.06 | 0.961 | Br 84% |
| 134 | 4.28 to 4.41 | 0.62 | 0.07 | 0.961 | Br 81% |
| 135 | 4.31 to 4.45 | 0.61 | 0.08 | 0.960 | Br 81% |
| 136 | 4.34 to 4.49 | 0.62 | 0.06 | 0.960 | Br 82% |
| 137 | 4.35 to 4.53 | 0.63 | 0.07 | 0.959 | Br 82% |
| 138 | 4.39 to 4.55 | 0.62 | 0.08 | 0.959 | Br 81% |
| 139 | 4.41 to 4.61 | 0.62 | 0.10 | 0.958 | Br 81% |
| 140 | 4.45 to 4.63 | 0.64 | 0.14 | 0.957 | Br 79% |
| 141 | 4.49 to 4.66 | 0.67 | 0.14 | 0.956 | Br 75% |
| 142 | 4.56 to 4.71 | 0.71 | 0.07 | 0.955 | Br 75% |
| 143 | 4.59 to 4.77 | 0.75 | 0.07 | 0.955 | Br 75% |
| 144 | 4.63 to 4.81 | 0.70 | 0.04 | 0.954 | Br 78% |
| 145 | 4.64 to 4.83 | 0.66 | 0.04 | 0.953 | Br 79% |
| 146 | 4.68 to 4.87 | 0.63 | 0.06 | 0.953 | Br 80% |
| 147 | 4.71 to 4.89 | 0.59 | 0.08 | 0.952 | Br 80% |
| 148 | 4.77 to 4.92 | 0.59 | 0.08 | 0.951 | Br 76% |
| 149 | 4.81 to 4.97 | 0.59 | 0.07 | 0.950 | Br 81% |
| 150 | 4.87 to 4.98 | 0.53 | 0.05 | 0.950 | Br 84% |
| 151 | 4.94 to 5.02 | 0.55 | 0.04 | 0.949 | Br 84% |
| 152 | 4.96 to 5.04 | 0.53 | 0.06 | 0.948 | Br 87% |
| 153 | 5.00 to 5.07 | 0.52 | 0.08 | 0.948 | Br 84% |
| 154 | 5.03 to 5.09 | 0.55 | 0.05 | 0.947 | Br 80% |
| 155 | 5.09 to 5.15 | 0.55 | 0.03 | 0.946 | Br 74% |
| 156 | 5.11 to 5.18 | 0.55 | 0.04 | 0.945 | Br 72% |
| 157 | 5.14 to 5.21 | 0.54 | 0.03 | 0.945 | Br 73% |
| 158 | 5.18 to 5.27 | 0.59 | 0.04 | 0.944 | Br 74% |
| 159 | 5.21 to 5.34 | 0.62 | 0.04 | 0.943 | Br 72% |
| 160 | 5.24 to 5.38 | 0.62 | 0.04 | 0.942 | Br 71% |
| 161 | 5.27 to 5.42 | 0.63 | 0.03 | 0.941 | Br 68% |
| 162 | 5.29 to 5.44 | 0.62 | 0.04 | 0.940 | Br 68% |
| 163 | 5.39 to 5.46 | 0.60 | 0.05 | 0.939 | Br 70% |
| 164 | 5.45 to 5.52 | 0.57 | 0.06 | 0.938 | Br 70% |
| 165 | 5.51 to 5.56 | 0.52 | 0.04 | 0.937 | Br 84% |
| 166 | 5.53 to 5.58 | 0.52 | 0.05 | 0.937 | Br 83% |
| 167 | 5.56 to 5.64 | 0.56 | 0.04 | 0.936 | Br 73% |
| 168 | 5.59 to 5.77 | 0.54 | 0.08 | 0.934 | Br 63% |
| 169 | 6.83 to 7.00 | 1.01 | 0.04 | 0.904 | Sc 73% |
| 170 | 7.14 to 7.47 | 0.43 | 0.10 | 0.894 | Sc 72% |
| 171 | 7.48 to 7.54 | 0.34 | 0.11 | 0.888 | Sc 76% |
| 172 | 7.53 to 7.62 | 0.30 | 0.12 | 0.886 | Sc 75% |
| 173 | 7.58 to 7.69 | 0.13 | 0.19 | 0.885 | Sc 75% |
| 174 | 7.72 to 7.79 | 0.30 | 0.21 | 0.881 | Sc 75% |
| 175 | 7.83 to 7.91 | 0.29 | 0.14 | 0.878 | Sc 77% |
| 176 | 7.89 to 8.07 | 0.37 | 0.07 | 0.874 | Sc 77% |
| 177 | 8.07 to 8.21 | 0.33 | 0.07 | 0.871 | Sc 76% |
| 178 | 8.41 to 8.52 | 0.26 | 0.13 | 0.860 | Sc 77% |
| 179 | 8.46 to 8.67 | 0.14 | 0.11 | 0.857 | Sc 78% |
| 180 | 8.63 to 8.82 | 0.06 | 0.11 | 0.852 | Sc 78% |

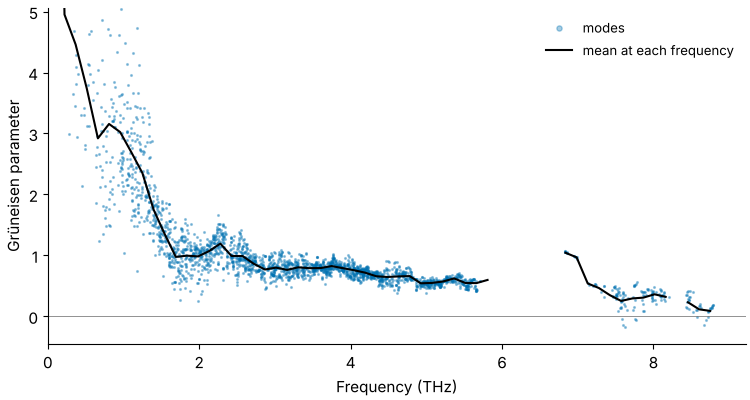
The volume Grüneisen parameters of 2,500 modes of S347 picked at random from the mesh, of which 17 lie outside the plot. A positive one softens as the crystal swells. Modes with a negative one hold 0.5% of the heat capacity at 300 K.

#### Expansion to first order

Warming at a fixed cell builds up a thermal pressure, positive in compression, whose slope with temperature is Σ c·γᵢ/V over the modes, where c is a mode's heat capacity. Letting the cell yield turns that into α = S·Σ c·γ/V. At 300 K, Cv = 2.9085 k per atom and V = 29.679 Å³ per atom, so Cv/V = 1.3531 MPa/K.

| Direction | γ, weighted by heat capacity | Thermal pressure's slope (MPa/K) | α (10⁻⁶/K) |
| --- | --- | --- | --- |
| xx | 1.054 | 1.426 | 14.01 |
| yy | 0.759 | 1.026 | 30.54 |
| zz | 1.348 | 1.824 | 40.47 |
| yz | 0.037 | 0.050 | −14.47 |
| xz | −0.034 | −0.046 | −10.04 |
| xy | −0.007 | −0.010 | −1.93 |

The first three add up to a volume coefficient of 85.0×10⁻⁶/K, and the shears are engineering strains. The tensor's principal values are 12.8, 27.4, 44.8×10⁻⁶/K. Zero-point motion alone swells the static cell by 0.49% in volume. The heat capacity at constant pressure adds T·V·α·C·α, which is 0.0805 k per atom at 300 K.

| T (K) | γ = αBV/Cv | α along a (10⁻⁶/K) | along b | along c | α volume | Volume over the static one (%) | Cp (J/(K mol of atoms)) |
| --- | --- | --- | --- | --- | --- | --- | --- |
| 30 | 1.647 | 2.76 | 16.98 | 17.96 | 39.97 | 0.544 | 6.566 |
| 40 | 1.408 | 4.46 | 20.24 | 22.66 | 50.09 | 0.589 | 9.632 |
| 50 | 1.272 | 6.12 | 22.65 | 25.97 | 57.75 | 0.644 | 12.307 |
| 75 | 1.110 | 9.23 | 26.27 | 30.79 | 69.62 | 0.805 | 17.042 |
| 100 | 1.042 | 11.03 | 28.03 | 33.19 | 75.72 | 0.987 | 19.790 |
| 125 | 1.007 | 12.09 | 28.97 | 34.52 | 79.11 | 1.181 | 21.447 |
| 150 | 0.986 | 12.74 | 29.52 | 35.32 | 81.15 | 1.381 | 22.506 |
| 200 | 0.965 | 13.45 | 30.10 | 36.18 | 83.34 | 1.793 | 23.737 |
| 250 | 0.955 | 13.81 | 30.38 | 36.61 | 84.42 | 2.213 | 24.416 |
| 300 | 0.949 | 14.01 | 30.54 | 36.85 | 85.02 | 2.637 | 24.853 |
| 350 | 0.945 | 14.13 | 30.63 | 36.99 | 85.39 | 3.063 | 25.167 |
| 400 | 0.943 | 14.21 | 30.69 | 37.09 | 85.63 | 3.490 | 25.415 |
| 450 | 0.941 | 14.27 | 30.74 | 37.15 | 85.80 | 3.919 | 25.622 |
| 500 | 0.940 | 14.31 | 30.77 | 37.20 | 85.92 | 4.348 | 25.803 |
| 600 | 0.939 | 14.36 | 30.81 | 37.26 | 86.08 | 5.208 | 26.121 |

Under 30 K the mesh is too coarse for the few modes that count. By 700 K the strain from warming has passed 1.7% in the mean or 3% in one direction, and a theory of first order gives no value.

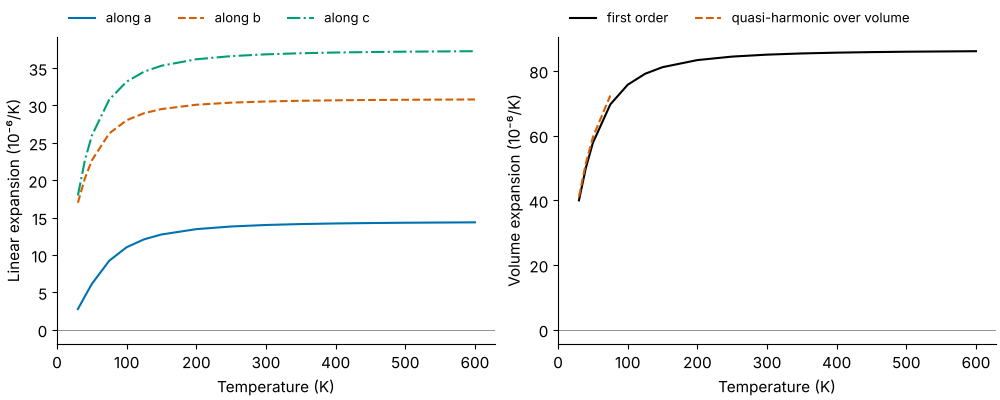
The coefficients of thermal expansion of S347, along the conventional cell's axes to first order (left) and of its volume (right). The first-order curves end before the strain from warming passes 1.7% in the mean or 3% in one direction. The quasi-harmonic curve ends where its least free energy leaves the volumes in the fit, or at 1,000 K.

#### The quasi-harmonic approximation over volume

At each of these volumes the cell's shape and the atoms were relaxed in the static potential, and the phonons were calculated again. Energies are in meV per atom, the static one being measured from the static minimum.

| Change (%) | Volume (Å³/atom) | Static energy | Static pressure (GPa) | Lowest mode (THz) | Mean (THz) | Phonons' free energy at 0 K | 300 K | 600 K | 900 K | In the fit |
| --- | --- | --- | --- | --- | --- | --- | --- | --- | --- | --- |
| −3.5 | 28.640 | 1.96 | 0.638 | 0.15 | 3.502 | 21.73 | −54.96 | −219.34 | −423.88 | yes |
| −2.0 | 29.085 | 0.61 | 0.339 | 0.14 | 3.464 | 21.49 | −56.12 | −221.62 | −427.29 | yes |
| −1.0 | 29.382 | 0.15 | 0.161 | 0.13 | 3.440 | 21.34 | −56.84 | −223.05 | −429.43 | yes |
| 0.0 | 29.679 | 0.00 | 0.000 | 0.11 | 3.417 | 21.20 | −57.59 | −224.53 | −431.64 | yes |
| 1.0 | 29.975 | 0.13 | −0.141 | 0.07 | 3.396 | 21.07 | −58.31 | −225.95 | −433.76 | yes |
| 2.0 | 30.272 | 0.51 | −0.262 | 0.06i | 3.377 | 20.95 | −58.94 | −227.18 | −435.60 | no |
| 3.5 | 30.717 | 1.45 | −0.412 | 0.11i | 3.354 | 20.80 | −59.77 | −228.80 | −438.02 | no |
| 5.0 | 31.162 | 2.77 | −0.534 | 0.14i | 3.334 | 20.68 | −60.49 | −230.22 | −440.13 | no |
| 7.0 | 31.756 | 5.00 | −0.664 | 0.16i | 3.312 | 20.54 | −61.34 | −231.88 | −442.59 | no |
| 9.5 | 32.498 | 8.32 | −0.751 | 0.20i | 3.293 | 20.43 | −62.06 | −233.26 | −444.62 | no |

Modes that are imaginary or under 0.1 THz are left out of the sums, and take their entropy with them. So the fit uses the longest run of volumes round the static one in which a real lowest mode keeps a third of its frequency, the share that is left out changes by under 0.05%, the cell relaxed, and the results lie on smooth curves.

The static energy is fitted by a third-order Birch–Murnaghan curve, which gives the calculated pressures within 0.01 GPa, and the phonons' free energy by a parabola, which misses it at 300 K by at most 0.011 meV per atom. Their sum F is least at the equilibrium volume. There B = V·∂²F/∂V², α = (∂s/∂V)/B with s the entropy, and Cp = Cv + T·V·B·α².

| T (K) | Volume (Å³/atom) | B (GPa) | α volume (10⁻⁶/K) | The same to first order | Cp (J/(K mol of atoms)) |
| --- | --- | --- | --- | --- | --- |
| 0 | 29.8234 | 14.9 | 0.0 | 0.0 | 0.000 |
| 50 | 29.8708 | 14.6 | 59.5 | 57.7 | 12.357 |
| 75 | 29.9209 | 14.3 | 72.4 | 69.6 | 17.083 |

By 100 K the least free energy has left the volumes in the fit, and no value is given.

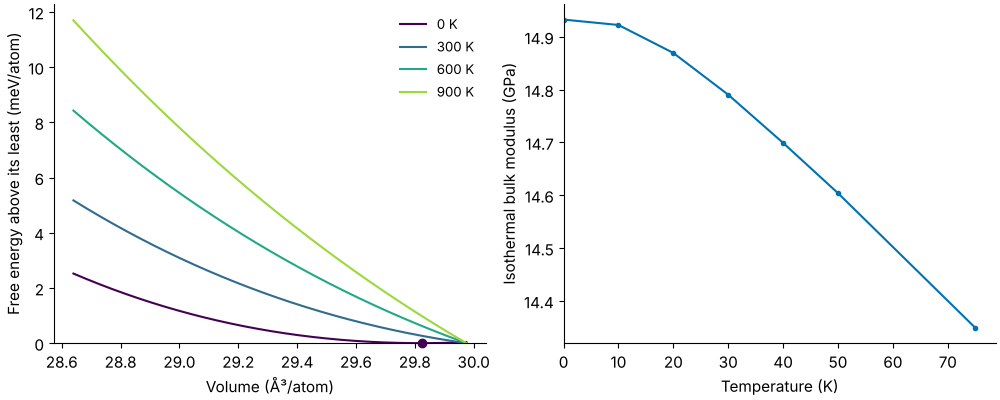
The fitted quasi-harmonic free energy of S347 against volume, each curve measured from its own lowest value, with a dot on each minimum that lies inside the range (left). The bulk modulus is the curvature at the minimum (right).

#### Error bars

The first-order calculation was repeated with a supercell of 660 atoms, a mesh of 8×4×4 and strains of ±1.0%. Its lowest mode is 0.16 THz. At 300 K the two runs give the following.

| Run | α along a (10⁻⁶/K) | along b | along c | α volume | γ = αBV/Cv | Static B (GPa) | Cp (J/(K mol of atoms)) | Entropy (J/(K mol of atoms)) |
| --- | --- | --- | --- | --- | --- | --- | --- | --- |
| Main | 14.01 | 30.54 | 36.85 | 85.02 | 0.95 | 15.10 | 24.85 | 44.25 |
| Repeated | 13.46 | 31.57 | 33.59 | 81.87 | 0.91 | 15.10 | 24.79 | 44.24 |

| Value | Source | Arithmetic | Change |
| --- | --- | --- | --- |
| Volume expansion, first order (10⁻⁶/K) | supercell, mesh and strain | 81.87 − 85.02 | −3.15 |
| Grüneisen parameter, αBV/Cv | supercell, mesh and strain | 0.91 − 0.95 | −0.04 |
| Cp (J/(K mol of atoms)) | supercell, mesh and strain | 24.79 − 24.85 | −0.06 |
| Cp (J/(K mol of atoms)) | the expansion's bar | 2 × 3.15/85.02 × 0.67, which is Cp − Cv | 0.05 |
| Vibrational entropy (J/(K mol of atoms)) | supercell, mesh and strain | 44.24 − 44.25 | −0.01 |
| Static bulk modulus (GPa) | supercell, mesh and strain | 15.10 − 15.10 | 0.00 |

A value's bar is the root of the sum of the squares of its changes, and at least one in the last place that is printed.

### The polymorph's values

| At 300 K | Value | Error bar | The bar covers |
| --- | --- | --- | --- |
| Volume expansion, first order (10⁻⁶/K) | 85.0 | ±3.1 | supercell, mesh and strain |
| Grüneisen parameter, αBV/Cv | 0.95 | ±0.04 | supercell, mesh and strain |
| Cp (J/(K mol of atoms)) | 24.85 | ±0.08 | supercell, mesh and strain; the expansion's bar |
| Vibrational entropy (J/(K mol of atoms)) | 44.25 | ±0.01 | supercell, mesh and strain |
| Static bulk modulus (GPa) | 15.1 | ±0.1 | supercell, mesh and strain |
| Cp (J/(g K)) | 0.273 | ±0.001 | supercell, mesh and strain; the expansion's bar |
| Debye temperature of the hot limit, from the mean square frequency (K) | 239 | not calculated | nothing |

The linear expansion of S347 at 300 K, to first order and in 10⁻⁶/K, is:

| Run | Along a | Along b | Along c | Least principal value | Middle | Greatest |
| --- | --- | --- | --- | --- | --- | --- |
| Main | 14.0 | 30.5 | 36.8 | 12.8 | 27.4 | 44.8 |
| Repeated with other settings | 13.5 | 31.6 | 33.6 | 12.1 | 28.2 | 41.5 |

As a test, six supercells were drawn from the harmonic phonons' own distribution of displacements, with zero-point motion. This is the rms force that the harmonic constants miss in them, as a share of the whole, at the first of 100, 300 and 600 K where it passes 40%. The test's supercell is smaller than the phonons', and has harmonic constants of its own. A large share need not shift an element's mean frequency much.

| T (K) | All atoms of S347 | Sc | Br | Sn | Gd | Ho |
| --- | --- | --- | --- | --- | --- | --- |
| 300 | 31% | 32% | 31% | 41% | 29% | 30% |
| 600 | 44% | 41% | 42% | 55% | 46% | 51% |

No bar covers anharmonicity beyond the quasi-harmonic level or the functional's error. For S347 the route over volume gave too little to compare with, so the expansion's bar lacks the two theories' difference, which may be its largest part. With the force constants interpolated between the supercell's own wave vectors, S347 has imaginary modes down to 0.18i THz, which are left out of any sum that meets them. At q = (0, 0, 1/2) in the conventional cell's reciprocal axes, interpolation gives 0.18i THz, and a supercell that holds that wave vector gives 0.27 THz. So that mode is an artefact of the interpolation. The potential has no spins, so magnetic order, its heat capacity and its coupling to the lattice are left out. In S347 44% of the rms force at 600 K isn't harmonic, so its values at that temperature and above are rough. For Sn in S347 41% of the rms force isn't harmonic at 300 K, so that element's motion is rough from there. No separate long-range electric term is added to the phonons, so the splitting of longitudinal from transverse optical modes is missing at Γ and rough near it. Values above room temperature assume that the phase survives.

## Thermal conductivity of the lattice of polymorph S347

The phonons here are calculated in the learned interatomic potential that was used for the structure search.

Phonons carry heat in two ways. Each mode travels as a particle until it is scattered, which gives κ = Σ c·v·v·τ/V from its heat capacity c, group velocity v and lifetime τ. Where branches lie closer together than their widths, heat also passes between them like a wave. That second part, the coherence, comes from the terms of the Green–Kubo formula that join two different branches at one wave vector, each weighted by a Lorentzian of their difference in frequency with the sum of their widths. It is negligible in simple crystals, but its share grows with temperature, and it can dominate in large or soft cells. Both need the modes' widths, and so the cubic part of the energy.

### Polymorph S347

The structure (60 atoms in the primitive cell) is at rest in the potential, and its harmonic constants come from a supercell of 1380 atoms.

#### How anharmonic it is

Six supercells were drawn at each temperature from the harmonic phonons' own distribution of displacements, with zero-point motion and without modes under 0.3 THz. The measure is the rms of the force that the harmonic constants miss, over the rms of the whole force. The test's supercell is smaller than the phonons', and has harmonic constants of its own. Perturbation theory is taken here to be rough where that passes 0.4.

| T (K) | All atoms | Sc | Br | Sn | Gd | Ho |
| --- | --- | --- | --- | --- | --- | --- |
| 100 | 0.171 | 0.169 | 0.169 | 0.210 | 0.148 | 0.179 |
| 300 | 0.314 | 0.319 | 0.305 | 0.410 | 0.287 | 0.305 |
| 600 | 0.444 | 0.415 | 0.424 | 0.546 | 0.464 | 0.508 |

#### Third-order force constants

Each atom of the primitive cell was moved by ±0.03 Å along each axis, together with each atom within 6.86 Å of it, in a supercell of 120 atoms. That took 109,872 supercells. From the force F on a third atom, Φ = −[F(+,+) − F(+,−) − F(−,+) + F(−,−)]/(4h²), where h is the step. The constants were kept for the 88,278 ordered sets of three atoms, the first in the primitive cell, that all lie within that range of one another. They should not depend on the order of the three, and averaging over the orders changed them by 1.42%. They should also sum to zero over any one atom, since moving the whole crystal costs nothing. The cut-off breaks that rule slightly, and restoring it changed them by 1.32%.

#### Widths

A mode decays into two others, or merges with one, at a rate given by the golden rule, and its width is that rate over 2π. The sum runs over a mesh of 72 wave vectors, of which 38 are distinct, with tetrahedra for the conservation of energy. Natural isotopes add a width that doesn't depend on temperature. Widths here are full widths in THz, and a lifetime is τ = 1/(2π × width). These are the optical modes at Γ. The rule fails for a mode that is wider than its frequency, and overstates the isotopes' width in a flat branch. No separate long-range electric term is added to the phonons, so the splitting of longitudinal from transverse optical modes is missing at Γ and rough near it.

| Mode | THz | Width at 100 K | 300 K | 600 K | From isotopes | Lifetime at 300 K (ps) |
| --- | --- | --- | --- | --- | --- | --- |
| 4 | 0.53 | 0.0121 | 0.0381 | 0.0765 | 0.0000 | 4.18 |
| 5 | 0.59 | 0.0076 | 0.0240 | 0.0481 | 0.0000 | 6.64 |
| 6 | 0.67 | 0.0154 | 0.0488 | 0.0982 | 0.0000 | 3.26 |
| 7 | 0.69 | 0.0076 | 0.0244 | 0.0492 | 0.0000 | 6.51 |
| 8 | 0.74 | 0.0135 | 0.0431 | 0.0867 | 0.0000 | 3.69 |
| 9 | 0.82 | 0.0312 | 0.0987 | 0.1984 | 0.0000 | 1.61 |
| 10 | 0.85 | 0.0222 | 0.0709 | 0.1428 | 0.0000 | 2.24 |
| 11 | 0.90 | 0.0317 | 0.1007 | 0.2027 | 0.0001 | 1.58 |
| 12 | 0.98 | 0.0137 | 0.0447 | 0.0901 | 0.0000 | 3.56 |
| 13 | 1.04 | 0.0094 | 0.0301 | 0.0605 | 0.0000 | 5.29 |
| 14 | 1.07 | 0.0138 | 0.0439 | 0.0883 | 0.0002 | 3.61 |
| 15 | 1.13 | 0.0277 | 0.0883 | 0.1777 | 0.0001 | 1.80 |
| 16 | 1.18 | 0.0227 | 0.0732 | 0.1475 | 0.0002 | 2.17 |
| 17 | 1.21 | 0.0314 | 0.1017 | 0.2049 | 0.0001 | 1.56 |
| 18 | 1.27 | 0.0286 | 0.0926 | 0.1866 | 0.0001 | 1.72 |
| 19 | 1.28 | 0.0218 | 0.0700 | 0.1409 | 0.0003 | 2.27 |
| 20 | 1.34 | 0.0412 | 0.1314 | 0.2644 | 0.0003 | 1.21 |
| 21 | 1.35 | 0.0252 | 0.0814 | 0.1639 | 0.0002 | 1.95 |
| 22 | 1.38 | 0.0226 | 0.0731 | 0.1473 | 0.0002 | 2.17 |
| 23 | 1.38 | 0.0335 | 0.1073 | 0.2161 | 0.0002 | 1.48 |
| 24 | 1.43 | 0.0308 | 0.1010 | 0.2039 | 0.0005 | 1.57 |
| 25 | 1.48 | 0.0222 | 0.0729 | 0.1471 | 0.0002 | 2.18 |
| 26 | 1.52 | 0.0335 | 0.1059 | 0.2129 | 0.0004 | 1.50 |
| 27 | 1.56 | 0.0211 | 0.0688 | 0.1387 | 0.0006 | 2.29 |
| 28 | 1.58 | 0.0216 | 0.0701 | 0.1415 | 0.0003 | 2.26 |
| 29 | 1.59 | 0.0211 | 0.0691 | 0.1395 | 0.0002 | 2.30 |
| 30 | 1.60 | 0.0274 | 0.0874 | 0.1759 | 0.0016 | 1.79 |
| 31 | 1.62 | 0.0242 | 0.0777 | 0.1566 | 0.0002 | 2.04 |
| 32 | 1.64 | 0.0186 | 0.0614 | 0.1240 | 0.0004 | 2.57 |
| 33 | 1.66 | 0.0334 | 0.1051 | 0.2113 | 0.0006 | 1.51 |
| 34 | 1.68 | 0.0289 | 0.0923 | 0.1858 | 0.0003 | 1.72 |
| 35 | 1.71 | 0.0373 | 0.1197 | 0.2412 | 0.0002 | 1.33 |
| 36 | 1.74 | 0.0314 | 0.1007 | 0.2027 | 0.0004 | 1.58 |
| 37 | 1.75 | 0.0316 | 0.1008 | 0.2028 | 0.0005 | 1.57 |
| 38 | 1.78 | 0.0312 | 0.0979 | 0.1967 | 0.0011 | 1.61 |
| 39 | 1.80 | 0.0422 | 0.1338 | 0.2690 | 0.0005 | 1.19 |
| 40 | 1.83 | 0.0360 | 0.1128 | 0.2265 | 0.0011 | 1.40 |
| 41 | 1.84 | 0.0255 | 0.0810 | 0.1631 | 0.0005 | 1.95 |
| 42 | 1.93 | 0.0308 | 0.0991 | 0.1996 | 0.0009 | 1.59 |
| 43 | 1.95 | 0.0278 | 0.0900 | 0.1814 | 0.0005 | 1.76 |
| 44 | 1.95 | 0.0342 | 0.1088 | 0.2190 | 0.0012 | 1.45 |
| 45 | 1.97 | 0.0300 | 0.0972 | 0.1960 | 0.0005 | 1.63 |
| 46 | 2.01 | 0.0382 | 0.1191 | 0.2391 | 0.0008 | 1.33 |
| 47 | 2.04 | 0.0375 | 0.1188 | 0.2390 | 0.0005 | 1.33 |
| 48 | 2.08 | 0.0487 | 0.1549 | 0.3117 | 0.0005 | 1.02 |
| 49 | 2.11 | 0.0384 | 0.1209 | 0.2432 | 0.0016 | 1.30 |
| 50 | 2.12 | 0.0564 | 0.1754 | 0.3523 | 0.0005 | 0.904 |
| 51 | 2.19 | 0.0379 | 0.1215 | 0.2448 | 0.0014 | 1.30 |
| 52 | 2.19 | 0.0456 | 0.1438 | 0.2891 | 0.0009 | 1.10 |
| 53 | 2.24 | 0.0381 | 0.1211 | 0.2437 | 0.0013 | 1.30 |
| 54 | 2.27 | 0.0535 | 0.1658 | 0.3327 | 0.0009 | 0.955 |
| 55 | 2.28 | 0.0454 | 0.1417 | 0.2847 | 0.0007 | 1.12 |
| 56 | 2.32 | 0.0406 | 0.1278 | 0.2568 | 0.0012 | 1.23 |
| 57 | 2.33 | 0.0464 | 0.1480 | 0.2979 | 0.0008 | 1.07 |
| 58 | 2.37 | 0.0356 | 0.1157 | 0.2334 | 0.0004 | 1.37 |
| 59 | 2.41 | 0.0436 | 0.1414 | 0.2852 | 0.0007 | 1.12 |
| 60 | 2.44 | 0.0386 | 0.1253 | 0.2527 | 0.0024 | 1.25 |
| 61 | 2.46 | 0.0309 | 0.0994 | 0.2002 | 0.0014 | 1.58 |
| 62 | 2.47 | 0.0272 | 0.0890 | 0.1795 | 0.0013 | 1.76 |
| 63 | 2.49 | 0.0486 | 0.1532 | 0.3081 | 0.0007 | 1.03 |
| 64 | 2.52 | 0.0592 | 0.1851 | 0.3719 | 0.0009 | 0.856 |
| 65 | 2.55 | 0.0549 | 0.1728 | 0.3474 | 0.0010 | 0.916 |
| 66 | 2.56 | 0.0544 | 0.1710 | 0.3437 | 0.0011 | 0.925 |
| 67 | 2.56 | 0.0511 | 0.1627 | 0.3275 | 0.0013 | 0.970 |
| 68 | 2.60 | 0.0530 | 0.1684 | 0.3389 | 0.0013 | 0.938 |
| 69 | 2.69 | 0.0338 | 0.1081 | 0.2178 | 0.0014 | 1.45 |
| 70 | 2.72 | 0.0316 | 0.1011 | 0.2035 | 0.0011 | 1.56 |
| 71 | 2.77 | 0.0502 | 0.1596 | 0.3213 | 0.0011 | 0.990 |
| 72 | 2.80 | 0.0406 | 0.1324 | 0.2673 | 0.0004 | 1.20 |
| 73 | 2.83 | 0.0365 | 0.1197 | 0.2418 | 0.0020 | 1.31 |
| 74 | 2.86 | 0.0536 | 0.1711 | 0.3446 | 0.0010 | 0.925 |
| 75 | 2.89 | 0.0402 | 0.1260 | 0.2531 | 0.0017 | 1.25 |
| 76 | 2.94 | 0.0440 | 0.1410 | 0.2841 | 0.0004 | 1.13 |
| 77 | 2.95 | 0.0486 | 0.1545 | 0.3113 | 0.0024 | 1.01 |
| 78 | 2.98 | 0.0545 | 0.1753 | 0.3535 | 0.0013 | 0.901 |
| 79 | 3.00 | 0.0460 | 0.1434 | 0.2881 | 0.0009 | 1.10 |
| 80 | 3.03 | 0.0519 | 0.1662 | 0.3348 | 0.0007 | 0.954 |
| 81 | 3.07 | 0.0334 | 0.1067 | 0.2151 | 0.0018 | 1.47 |
| 82 | 3.09 | 0.0411 | 0.1320 | 0.2661 | 0.0009 | 1.20 |
| 83 | 3.11 | 0.0452 | 0.1432 | 0.2881 | 0.0013 | 1.10 |
| 84 | 3.13 | 0.0468 | 0.1482 | 0.2984 | 0.0009 | 1.07 |
| 85 | 3.15 | 0.0398 | 0.1254 | 0.2524 | 0.0006 | 1.26 |
| 86 | 3.17 | 0.0446 | 0.1383 | 0.2778 | 0.0007 | 1.15 |
| 87 | 3.18 | 0.0486 | 0.1495 | 0.3001 | 0.0009 | 1.06 |
| 88 | 3.20 | 0.0580 | 0.1760 | 0.3527 | 0.0007 | 0.901 |
| 89 | 3.22 | 0.0450 | 0.1367 | 0.2740 | 0.0009 | 1.16 |
| 90 | 3.27 | 0.0352 | 0.1103 | 0.2217 | 0.0010 | 1.43 |
| 91 | 3.29 | 0.0420 | 0.1320 | 0.2653 | 0.0018 | 1.19 |
| 92 | 3.31 | 0.0408 | 0.1280 | 0.2573 | 0.0007 | 1.24 |
| 93 | 3.35 | 0.0365 | 0.1153 | 0.2320 | 0.0049 | 1.32 |
| 94 | 3.35 | 0.0359 | 0.1139 | 0.2295 | 0.0007 | 1.39 |
| 95 | 3.38 | 0.0354 | 0.1146 | 0.2313 | 0.0023 | 1.36 |
| 96 | 3.40 | 0.0384 | 0.1202 | 0.2416 | 0.0012 | 1.31 |
| 97 | 3.44 | 0.0430 | 0.1338 | 0.2689 | 0.0014 | 1.18 |
| 98 | 3.45 | 0.0394 | 0.1240 | 0.2494 | 0.0016 | 1.27 |
| 99 | 3.49 | 0.0412 | 0.1267 | 0.2543 | 0.0007 | 1.25 |
| 100 | 3.51 | 0.0430 | 0.1341 | 0.2694 | 0.0013 | 1.18 |
| 101 | 3.52 | 0.0462 | 0.1410 | 0.2827 | 0.0028 | 1.11 |
| 102 | 3.56 | 0.0407 | 0.1291 | 0.2600 | 0.0018 | 1.22 |
| 103 | 3.61 | 0.0446 | 0.1383 | 0.2779 | 0.0021 | 1.13 |
| 104 | 3.62 | 0.0460 | 0.1385 | 0.2773 | 0.0015 | 1.14 |
| 105 | 3.64 | 0.0478 | 0.1464 | 0.2939 | 0.0022 | 1.07 |
| 106 | 3.65 | 0.0419 | 0.1273 | 0.2552 | 0.0013 | 1.24 |
| 107 | 3.67 | 0.0474 | 0.1423 | 0.2849 | 0.0014 | 1.11 |
| 108 | 3.70 | 0.0390 | 0.1232 | 0.2482 | 0.0045 | 1.25 |
| 109 | 3.72 | 0.0337 | 0.1047 | 0.2104 | 0.0021 | 1.49 |
| 110 | 3.77 | 0.0472 | 0.1428 | 0.2860 | 0.0035 | 1.09 |
| 111 | 3.81 | 0.0409 | 0.1229 | 0.2461 | 0.0034 | 1.26 |
| 112 | 3.84 | 0.0454 | 0.1368 | 0.2739 | 0.0050 | 1.12 |
| 113 | 3.85 | 0.0449 | 0.1381 | 0.2773 | 0.0015 | 1.14 |
| 114 | 3.86 | 0.0403 | 0.1247 | 0.2506 | 0.0009 | 1.27 |
| 115 | 3.89 | 0.0400 | 0.1239 | 0.2491 | 0.0027 | 1.26 |
| 116 | 3.93 | 0.0473 | 0.1462 | 0.2938 | 0.0024 | 1.07 |
| 117 | 3.96 | 0.0542 | 0.1615 | 0.3231 | 0.0016 | 0.976 |
| 118 | 3.97 | 0.0540 | 0.1613 | 0.3227 | 0.0028 | 0.970 |
| 119 | 3.99 | 0.0464 | 0.1404 | 0.2813 | 0.0011 | 1.12 |
| 120 | 4.02 | 0.0408 | 0.1252 | 0.2513 | 0.0013 | 1.26 |
| 121 | 4.05 | 0.0369 | 0.1117 | 0.2240 | 0.0013 | 1.41 |
| 122 | 4.06 | 0.0411 | 0.1238 | 0.2481 | 0.0047 | 1.24 |
| 123 | 4.10 | 0.0406 | 0.1224 | 0.2453 | 0.0033 | 1.27 |
| 124 | 4.12 | 0.0455 | 0.1343 | 0.2683 | 0.0031 | 1.16 |
| 125 | 4.14 | 0.0378 | 0.1139 | 0.2282 | 0.0023 | 1.37 |
| 126 | 4.14 | 0.0495 | 0.1474 | 0.2949 | 0.0035 | 1.06 |
| 127 | 4.16 | 0.0500 | 0.1468 | 0.2931 | 0.0041 | 1.05 |
| 128 | 4.17 | 0.0481 | 0.1413 | 0.2823 | 0.0051 | 1.09 |
| 129 | 4.19 | 0.0497 | 0.1486 | 0.2974 | 0.0026 | 1.05 |
| 130 | 4.19 | 0.0402 | 0.1254 | 0.2523 | 0.0023 | 1.25 |
| 131 | 4.24 | 0.0416 | 0.1232 | 0.2464 | 0.0021 | 1.27 |
| 132 | 4.26 | 0.0461 | 0.1361 | 0.2721 | 0.0024 | 1.15 |
| 133 | 4.26 | 0.0434 | 0.1288 | 0.2576 | 0.0024 | 1.21 |
| 134 | 4.27 | 0.0347 | 0.1035 | 0.2071 | 0.0041 | 1.48 |
| 135 | 4.32 | 0.0501 | 0.1466 | 0.2928 | 0.0017 | 1.07 |
| 136 | 4.34 | 0.0497 | 0.1464 | 0.2926 | 0.0021 | 1.07 |
| 137 | 4.36 | 0.0586 | 0.1705 | 0.3401 | 0.0021 | 0.923 |
| 138 | 4.40 | 0.0517 | 0.1518 | 0.3032 | 0.0021 | 1.03 |
| 139 | 4.41 | 0.0583 | 0.1716 | 0.3429 | 0.0022 | 0.916 |
| 140 | 4.45 | 0.0630 | 0.1871 | 0.3743 | 0.0010 | 0.846 |
| 141 | 4.51 | 0.0453 | 0.1388 | 0.2788 | 0.0011 | 1.14 |
| 142 | 4.55 | 0.0366 | 0.1114 | 0.2235 | 0.0023 | 1.40 |
| 143 | 4.59 | 0.0568 | 0.1628 | 0.3244 | 0.0017 | 0.967 |
| 144 | 4.61 | 0.0399 | 0.1188 | 0.2378 | 0.0035 | 1.30 |
| 145 | 4.66 | 0.0627 | 0.1805 | 0.3599 | 0.0035 | 0.865 |
| 146 | 4.68 | 0.0654 | 0.1905 | 0.3803 | 0.0020 | 0.827 |
| 147 | 4.70 | 0.0584 | 0.1682 | 0.3352 | 0.0019 | 0.935 |
| 148 | 4.80 | 0.0490 | 0.1386 | 0.2757 | 0.0081 | 1.08 |
| 149 | 4.86 | 0.0561 | 0.1609 | 0.3205 | 0.0031 | 0.971 |
| 150 | 4.89 | 0.0676 | 0.1925 | 0.3833 | 0.0008 | 0.823 |
| 151 | 4.96 | 0.0673 | 0.1902 | 0.3784 | 0.0076 | 0.804 |
| 152 | 4.97 | 0.0693 | 0.2001 | 0.3991 | 0.0044 | 0.778 |
| 153 | 5.00 | 0.0909 | 0.2542 | 0.5050 | 0.0071 | 0.609 |
| 154 | 5.06 | 0.0717 | 0.2002 | 0.3975 | 0.0087 | 0.762 |
| 155 | 5.15 | 0.0692 | 0.1923 | 0.3818 | 0.0030 | 0.815 |
| 156 | 5.18 | 0.0824 | 0.2294 | 0.4556 | 0.0069 | 0.673 |
| 157 | 5.21 | 0.0835 | 0.2314 | 0.4591 | 0.0008 | 0.685 |
| 158 | 5.22 | 0.0578 | 0.1622 | 0.3223 | 0.0011 | 0.975 |
| 159 | 5.29 | 0.0542 | 0.1514 | 0.3007 | 0.0034 | 1.03 |
| 160 | 5.33 | 0.0602 | 0.1714 | 0.3413 | 0.0031 | 0.912 |
| 161 | 5.37 | 0.0555 | 0.1551 | 0.3081 | 0.0024 | 1.01 |
| 162 | 5.41 | 0.0529 | 0.1518 | 0.3026 | 0.0039 | 1.02 |
| 163 | 5.43 | 0.0767 | 0.2103 | 0.4168 | 0.0048 | 0.740 |
| 164 | 5.48 | 0.0574 | 0.1592 | 0.3159 | 0.0047 | 0.971 |
| 165 | 5.52 | 0.0699 | 0.1964 | 0.3906 | 0.0131 | 0.760 |
| 166 | 5.55 | 0.0660 | 0.1845 | 0.3666 | 0.0242 | 0.763 |
| 167 | 5.58 | 0.0694 | 0.1951 | 0.3880 | 0.0072 | 0.787 |
| 168 | 5.77 | 0.0632 | 0.1722 | 0.3411 | 0.0001 | 0.924 |
| 169 | 6.98 | 0.0777 | 0.2079 | 0.4110 | 0.0012 | 0.761 |
| 170 | 7.38 | 0.0879 | 0.2301 | 0.4538 | 0.0004 | 0.690 |
| 171 | 7.48 | 0.0644 | 0.1678 | 0.3307 | 0.0000 | 0.949 |
| 172 | 7.58 | 0.1122 | 0.2937 | 0.5792 | 0.0012 | 0.540 |
| 173 | 7.60 | 0.1095 | 0.2862 | 0.5642 | 0.0016 | 0.553 |
| 174 | 7.78 | 0.0848 | 0.2154 | 0.4232 | 0.0006 | 0.737 |
| 175 | 7.84 | 0.0961 | 0.2395 | 0.4692 | 0.0003 | 0.664 |
| 176 | 7.89 | 0.0908 | 0.2254 | 0.4414 | 0.0001 | 0.706 |
| 177 | 8.14 | 0.0711 | 0.1743 | 0.3409 | 0.0014 | 0.905 |
| 178 | 8.41 | 0.0995 | 0.2556 | 0.5023 | 0.0000 | 0.623 |
| 179 | 8.50 | 0.1013 | 0.2565 | 0.5033 | 0.0009 | 0.618 |
| 180 | 8.62 | 0.0979 | 0.2467 | 0.4837 | 0.0014 | 0.642 |

Over the whole mesh at 300 K, with the branches numbered by frequency and the means weighted by heat capacity:

| Branch | Mean THz | Heat capacity (kJ/(m³ K)) | Mean speed (km/s) | Mean width (THz) | Particle conductivity (mW/(m K)) |
| --- | --- | --- | --- | --- | --- |
| 1 | 0.44 | 7.4 | 0.746 | 0.0303 | 28.7 |
| 2 | 0.54 | 7.6 | 0.735 | 0.0320 | 26.3 |
| 3 | 0.64 | 7.6 | 0.652 | 0.0384 | 9.4 |
| 4 | 0.69 | 7.7 | 0.674 | 0.0420 | 6.9 |
| 5 | 0.75 | 7.7 | 0.680 | 0.0538 | 5.5 |
| 6 | 0.80 | 7.7 | 0.588 | 0.0570 | 3.5 |
| 7 | 0.85 | 7.7 | 0.475 | 0.0620 | 2.2 |
| 8 | 0.89 | 7.7 | 0.443 | 0.0750 | 1.5 |
| 9 | 0.95 | 7.7 | 0.569 | 0.0632 | 3.6 |
| 10 | 0.99 | 7.7 | 0.406 | 0.0587 | 2.0 |
| 11 | 1.03 | 7.7 | 0.418 | 0.0671 | 2.3 |
| 12 | 1.07 | 7.7 | 0.389 | 0.0665 | 1.6 |
| 13 | 1.11 | 7.7 | 0.386 | 0.0736 | 1.5 |
| 14 | 1.14 | 7.7 | 0.407 | 0.0784 | 1.3 |
| 15 | 1.18 | 7.7 | 0.343 | 0.0812 | 0.8 |
| 16 | 1.21 | 7.7 | 0.319 | 0.0801 | 0.7 |
| 17 | 1.25 | 7.7 | 0.192 | 0.0827 | 0.3 |
| 18 | 1.28 | 7.7 | 0.186 | 0.0799 | 0.3 |
| 19 | 1.30 | 7.7 | 0.172 | 0.0727 | 0.2 |
| 20 | 1.33 | 7.7 | 0.175 | 0.0743 | 0.2 |
| 21 | 1.36 | 7.7 | 0.183 | 0.0743 | 0.2 |
| 22 | 1.39 | 7.7 | 0.214 | 0.0758 | 0.4 |
| 23 | 1.42 | 7.7 | 0.255 | 0.0767 | 0.5 |
| 24 | 1.44 | 7.7 | 0.209 | 0.0738 | 0.4 |
| 25 | 1.47 | 7.7 | 0.298 | 0.0755 | 0.8 |
| 26 | 1.50 | 7.7 | 0.176 | 0.0858 | 0.2 |
| 27 | 1.53 | 7.7 | 0.243 | 0.0865 | 0.6 |
| 28 | 1.56 | 7.7 | 0.278 | 0.0931 | 0.7 |
| 29 | 1.58 | 7.7 | 0.171 | 0.0787 | 0.3 |
| 30 | 1.62 | 7.7 | 0.148 | 0.0903 | 0.2 |
| 31 | 1.64 | 7.7 | 0.249 | 0.1022 | 0.5 |
| 32 | 1.67 | 7.7 | 0.199 | 0.0933 | 0.3 |
| 33 | 1.70 | 7.7 | 0.206 | 0.0888 | 0.3 |
| 34 | 1.72 | 7.7 | 0.186 | 0.0978 | 0.3 |
| 35 | 1.75 | 7.7 | 0.131 | 0.1043 | 0.1 |
| 36 | 1.78 | 7.7 | 0.145 | 0.1018 | 0.1 |
| 37 | 1.80 | 7.7 | 0.222 | 0.1081 | 0.3 |
| 38 | 1.83 | 7.7 | 0.182 | 0.0990 | 0.2 |
| 39 | 1.85 | 7.7 | 0.301 | 0.0954 | 0.5 |
| 40 | 1.87 | 7.7 | 0.270 | 0.0924 | 0.5 |
| 41 | 1.90 | 7.7 | 0.208 | 0.0957 | 0.2 |
| 42 | 1.93 | 7.7 | 0.224 | 0.0949 | 0.3 |
| 43 | 1.95 | 7.7 | 0.190 | 0.0984 | 0.2 |
| 44 | 1.98 | 7.7 | 0.166 | 0.1118 | 0.1 |
| 45 | 2.01 | 7.7 | 0.225 | 0.1114 | 0.3 |
| 46 | 2.04 | 7.7 | 0.195 | 0.1198 | 0.2 |
| 47 | 2.07 | 7.7 | 0.214 | 0.1155 | 0.2 |
| 48 | 2.10 | 7.7 | 0.183 | 0.1197 | 0.2 |
| 49 | 2.12 | 7.7 | 0.191 | 0.1420 | 0.2 |
| 50 | 2.15 | 7.7 | 0.223 | 0.1203 | 0.2 |
| 51 | 2.17 | 7.7 | 0.217 | 0.1207 | 0.2 |
| 52 | 2.20 | 7.7 | 0.280 | 0.1226 | 0.4 |
| 53 | 2.22 | 7.7 | 0.243 | 0.1230 | 0.3 |
| 54 | 2.25 | 7.7 | 0.259 | 0.1289 | 0.3 |
| 55 | 2.28 | 7.7 | 0.216 | 0.1297 | 0.2 |
| 56 | 2.30 | 7.7 | 0.175 | 0.1221 | 0.1 |
| 57 | 2.33 | 7.7 | 0.149 | 0.1193 | 0.1 |
| 58 | 2.36 | 7.7 | 0.268 | 0.1250 | 0.4 |
| 59 | 2.41 | 7.7 | 0.128 | 0.1413 | 0.1 |
| 60 | 2.44 | 7.7 | 0.101 | 0.1301 | 0.0 |
| 61 | 2.47 | 7.7 | 0.198 | 0.1379 | 0.1 |
| 62 | 2.50 | 7.7 | 0.134 | 0.1246 | 0.1 |
| 63 | 2.53 | 7.6 | 0.187 | 0.1385 | 0.2 |
| 64 | 2.55 | 7.6 | 0.177 | 0.1578 | 0.1 |
| 65 | 2.58 | 7.6 | 0.176 | 0.1255 | 0.2 |
| 66 | 2.60 | 7.6 | 0.196 | 0.1378 | 0.2 |
| 67 | 2.63 | 7.6 | 0.294 | 0.1453 | 0.3 |
| 68 | 2.65 | 7.6 | 0.254 | 0.1319 | 0.3 |
| 69 | 2.67 | 7.6 | 0.212 | 0.1238 | 0.3 |
| 70 | 2.70 | 7.6 | 0.148 | 0.1407 | 0.1 |
| 71 | 2.74 | 7.6 | 0.134 | 0.1454 | 0.1 |
| 72 | 2.76 | 7.6 | 0.100 | 0.1466 | 0.0 |
| 73 | 2.79 | 7.6 | 0.178 | 0.1368 | 0.2 |
| 74 | 2.82 | 7.6 | 0.208 | 0.1445 | 0.2 |
| 75 | 2.85 | 7.6 | 0.268 | 0.1353 | 0.4 |
| 76 | 2.89 | 7.6 | 0.261 | 0.1454 | 0.3 |
| 77 | 2.91 | 7.6 | 0.312 | 0.1408 | 0.5 |
| 78 | 2.96 | 7.6 | 0.154 | 0.1387 | 0.1 |
| 79 | 2.98 | 7.6 | 0.168 | 0.1449 | 0.1 |
| 80 | 3.01 | 7.6 | 0.175 | 0.1366 | 0.1 |
| 81 | 3.03 | 7.6 | 0.188 | 0.1309 | 0.1 |
| 82 | 3.06 | 7.6 | 0.229 | 0.1339 | 0.2 |
| 83 | 3.09 | 7.6 | 0.225 | 0.1348 | 0.2 |
| 84 | 3.11 | 7.6 | 0.243 | 0.1399 | 0.3 |
| 85 | 3.14 | 7.6 | 0.158 | 0.1303 | 0.1 |
| 86 | 3.17 | 7.6 | 0.180 | 0.1274 | 0.1 |
| 87 | 3.19 | 7.6 | 0.198 | 0.1294 | 0.2 |
| 88 | 3.21 | 7.6 | 0.226 | 0.1392 | 0.2 |
| 89 | 3.24 | 7.6 | 0.184 | 0.1273 | 0.2 |
| 90 | 3.27 | 7.6 | 0.177 | 0.1318 | 0.1 |
| 91 | 3.29 | 7.6 | 0.173 | 0.1298 | 0.1 |
| 92 | 3.34 | 7.6 | 0.133 | 0.1278 | 0.1 |
| 93 | 3.36 | 7.6 | 0.104 | 0.1322 | 0.0 |
| 94 | 3.39 | 7.6 | 0.185 | 0.1319 | 0.2 |
| 95 | 3.42 | 7.6 | 0.238 | 0.1268 | 0.3 |
| 96 | 3.46 | 7.6 | 0.192 | 0.1321 | 0.2 |
| 97 | 3.50 | 7.6 | 0.310 | 0.1312 | 0.5 |
| 98 | 3.52 | 7.6 | 0.253 | 0.1301 | 0.3 |
| 99 | 3.55 | 7.5 | 0.290 | 0.1335 | 0.4 |
| 100 | 3.57 | 7.5 | 0.203 | 0.1364 | 0.2 |
| 101 | 3.59 | 7.5 | 0.233 | 0.1430 | 0.2 |
| 102 | 3.62 | 7.5 | 0.230 | 0.1446 | 0.2 |
| 103 | 3.64 | 7.5 | 0.221 | 0.1451 | 0.2 |
| 104 | 3.67 | 7.5 | 0.230 | 0.1504 | 0.2 |
| 105 | 3.69 | 7.5 | 0.183 | 0.1454 | 0.1 |
| 106 | 3.71 | 7.5 | 0.147 | 0.1417 | 0.1 |
| 107 | 3.73 | 7.5 | 0.189 | 0.1392 | 0.1 |
| 108 | 3.75 | 7.5 | 0.188 | 0.1389 | 0.1 |
| 109 | 3.77 | 7.5 | 0.244 | 0.1416 | 0.2 |
| 110 | 3.80 | 7.5 | 0.206 | 0.1605 | 0.2 |
| 111 | 3.83 | 7.5 | 0.191 | 0.1437 | 0.1 |
| 112 | 3.86 | 7.5 | 0.101 | 0.1455 | 0.0 |
| 113 | 3.89 | 7.5 | 0.127 | 0.1427 | 0.1 |
| 114 | 3.91 | 7.5 | 0.143 | 0.1438 | 0.1 |
| 115 | 3.94 | 7.5 | 0.156 | 0.1504 | 0.1 |
| 116 | 3.96 | 7.5 | 0.121 | 0.1464 | 0.1 |
| 117 | 3.98 | 7.5 | 0.111 | 0.1547 | 0.0 |
| 118 | 4.01 | 7.5 | 0.183 | 0.1524 | 0.1 |
| 119 | 4.03 | 7.5 | 0.140 | 0.1555 | 0.1 |
| 120 | 4.06 | 7.5 | 0.139 | 0.1446 | 0.1 |
| 121 | 4.08 | 7.5 | 0.104 | 0.1400 | 0.1 |
| 122 | 4.10 | 7.5 | 0.137 | 0.1372 | 0.1 |
| 123 | 4.13 | 7.5 | 0.102 | 0.1440 | 0.0 |
| 124 | 4.14 | 7.5 | 0.160 | 0.1471 | 0.1 |
| 125 | 4.16 | 7.5 | 0.110 | 0.1430 | 0.0 |
| 126 | 4.17 | 7.5 | 0.117 | 0.1402 | 0.1 |
| 127 | 4.18 | 7.5 | 0.123 | 0.1477 | 0.1 |
| 128 | 4.20 | 7.5 | 0.163 | 0.1448 | 0.1 |
| 129 | 4.22 | 7.5 | 0.134 | 0.1406 | 0.1 |
| 130 | 4.24 | 7.5 | 0.126 | 0.1426 | 0.1 |
| 131 | 4.27 | 7.5 | 0.162 | 0.1417 | 0.1 |
| 132 | 4.30 | 7.5 | 0.220 | 0.1452 | 0.2 |
| 133 | 4.32 | 7.5 | 0.240 | 0.1431 | 0.2 |
| 134 | 4.34 | 7.4 | 0.228 | 0.1353 | 0.2 |
| 135 | 4.37 | 7.4 | 0.195 | 0.1445 | 0.1 |
| 136 | 4.41 | 7.4 | 0.277 | 0.1549 | 0.3 |
| 137 | 4.43 | 7.4 | 0.258 | 0.1701 | 0.2 |
| 138 | 4.46 | 7.4 | 0.287 | 0.1701 | 0.3 |
| 139 | 4.50 | 7.4 | 0.306 | 0.1610 | 0.3 |
| 140 | 4.55 | 7.4 | 0.310 | 0.1480 | 0.5 |
| 141 | 4.59 | 7.4 | 0.296 | 0.1480 | 0.4 |
| 142 | 4.64 | 7.4 | 0.215 | 0.1588 | 0.2 |
| 143 | 4.68 | 7.4 | 0.280 | 0.1525 | 0.3 |
| 144 | 4.70 | 7.4 | 0.358 | 0.1545 | 0.4 |
| 145 | 4.74 | 7.4 | 0.224 | 0.1626 | 0.2 |
| 146 | 4.77 | 7.4 | 0.330 | 0.1577 | 0.4 |
| 147 | 4.81 | 7.4 | 0.234 | 0.1638 | 0.2 |
| 148 | 4.85 | 7.4 | 0.241 | 0.1608 | 0.2 |
| 149 | 4.90 | 7.4 | 0.291 | 0.1694 | 0.3 |
| 150 | 4.94 | 7.4 | 0.156 | 0.1920 | 0.1 |
| 151 | 4.98 | 7.4 | 0.240 | 0.1921 | 0.3 |
| 152 | 5.00 | 7.4 | 0.155 | 0.2155 | 0.1 |
| 153 | 5.03 | 7.3 | 0.195 | 0.2156 | 0.1 |
| 154 | 5.06 | 7.3 | 0.181 | 0.2016 | 0.1 |
| 155 | 5.12 | 7.3 | 0.169 | 0.2054 | 0.1 |
| 156 | 5.15 | 7.3 | 0.151 | 0.1948 | 0.1 |
| 157 | 5.18 | 7.3 | 0.145 | 0.2095 | 0.1 |
| 158 | 5.23 | 7.3 | 0.184 | 0.1822 | 0.1 |
| 159 | 5.28 | 7.3 | 0.183 | 0.1825 | 0.1 |
| 160 | 5.31 | 7.3 | 0.204 | 0.1805 | 0.1 |
| 161 | 5.35 | 7.3 | 0.228 | 0.1764 | 0.1 |
| 162 | 5.39 | 7.3 | 0.239 | 0.1711 | 0.2 |
| 163 | 5.44 | 7.3 | 0.236 | 0.1671 | 0.2 |
| 164 | 5.48 | 7.3 | 0.187 | 0.1744 | 0.1 |
| 165 | 5.53 | 7.3 | 0.123 | 0.2066 | 0.0 |
| 166 | 5.56 | 7.3 | 0.085 | 0.2041 | 0.0 |
| 167 | 5.59 | 7.3 | 0.185 | 0.1983 | 0.1 |
| 168 | 5.66 | 7.2 | 0.349 | 0.1847 | 0.4 |
| 169 | 6.91 | 7.0 | 0.250 | 0.2092 | 0.2 |
| 170 | 7.31 | 6.9 | 0.534 | 0.1975 | 0.7 |
| 171 | 7.52 | 6.9 | 0.111 | 0.2463 | 0.0 |
| 172 | 7.57 | 6.9 | 0.152 | 0.2609 | 0.0 |
| 173 | 7.63 | 6.9 | 0.191 | 0.2653 | 0.1 |
| 174 | 7.75 | 6.8 | 0.163 | 0.2484 | 0.0 |
| 175 | 7.87 | 6.8 | 0.143 | 0.2505 | 0.0 |
| 176 | 7.98 | 6.8 | 0.336 | 0.1969 | 0.3 |
| 177 | 8.12 | 6.7 | 0.208 | 0.1800 | 0.1 |
| 178 | 8.46 | 6.7 | 0.206 | 0.2563 | 0.1 |
| 179 | 8.58 | 6.6 | 0.377 | 0.2924 | 0.2 |
| 180 | 8.74 | 6.6 | 0.296 | 0.2734 | 0.1 |

The heat capacity comes to 1.35 MJ/(m³ K), and the last column to 0.130 W/(m K). The mean mode moves at 0.23 km/s and has a width of 0.14 THz, against a mean spacing between branches of 8.82/180 = 0.049 THz. Weighted by the particle conductivity, the median speed is 0.96 km/s, the median lifetime 5.2 ps and the median mean free path 4.9 nm.

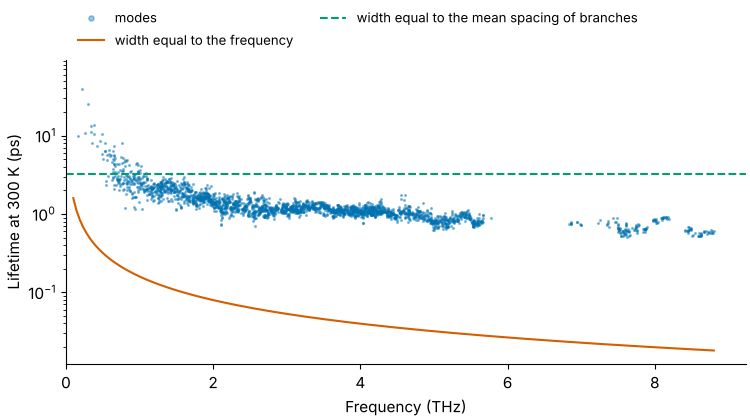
The lifetimes at 300 K of 2,500 modes of S347, picked at random from the mesh's distinct wave vectors. Modes below the dashed line overlap their neighbours, as do some above it where branches crowd. Below the solid line a mode would hardly oscillate, and none of those drawn lies there.

#### The conductivity

Conductivities are in W/(m K). x, y and z are the Cartesian axes in which the conventional cell's unit vectors are a = (1.000, 0.000, 0.000), b = (0.000, 1.000, 0.000), c = (0.122, 0.128, 0.984).

| T (K) | xx | yy | zz | yz | xz | xy | Mean as particles | Mean between branches | Mean in total | Width ÷ frequency, capped at 100%, mean by heat capacity |
| --- | --- | --- | --- | --- | --- | --- | --- | --- | --- | --- |
| 50 | 1.599 | 0.562 | 0.508 | 0.003 | −0.012 | −0.022 | 0.805 | 0.085 | 0.890 | 0.7% |
| 100 | 1.007 | 0.290 | 0.367 | 0.008 | −0.005 | −0.010 | 0.388 | 0.166 | 0.555 | 1.5% |
| 150 | 0.824 | 0.218 | 0.336 | 0.010 | −0.002 | −0.006 | 0.259 | 0.200 | 0.460 | 2.3% |
| 200 | 0.728 | 0.185 | 0.323 | 0.010 | −0.001 | −0.004 | 0.195 | 0.217 | 0.412 | 3.0% |
| 300 | 0.621 | 0.156 | 0.312 | 0.011 | 0.000 | −0.003 | 0.130 | 0.233 | 0.363 | 4.5% |
| 400 | 0.562 | 0.144 | 0.307 | 0.011 | 0.001 | −0.002 | 0.098 | 0.240 | 0.337 | 6.0% |
| 500 | 0.522 | 0.138 | 0.305 | 0.010 | 0.001 | −0.001 | 0.078 | 0.243 | 0.321 | 7.5% |
| 600 | 0.493 | 0.136 | 0.303 | 0.010 | 0.001 | −0.001 | 0.065 | 0.245 | 0.310 | 9.0% |
| 750 | 0.461 | 0.135 | 0.301 | 0.009 | 0.001 | −0.001 | 0.052 | 0.247 | 0.299 | 11.2% |
| 900 | 0.438 | 0.137 | 0.299 | 0.009 | 0.001 | −0.001 | 0.044 | 0.248 | 0.291 | 13.5% |

At 300 K the principal values are 0.155, 0.313 and 0.621, and the terms between branches give 64% of the mean. From 300 to 600 K the mean goes as T to the power −0.23, where particles with a classical heat capacity would give −1. The value at 50 K hangs on few modes, and is the least sure.

With the heat capacity C, the mean conductivity gives the diffusivity κ/C, which sets how fast a change of temperature spreads, and the effusivity √(κC), which sets how much heat a surface takes up.

| T (K) | κ (W/(m K)) | C (MJ/(m³ K)) | Diffusivity (mm²/s) | Effusivity (W √s/(m² K)) |
| --- | --- | --- | --- | --- |
| 100 | 0.555 | 1.10 | 0.506 | 780 |
| 300 | 0.363 | 1.35 | 0.268 | 700 |
| 600 | 0.310 | 1.38 | 0.224 | 660 |

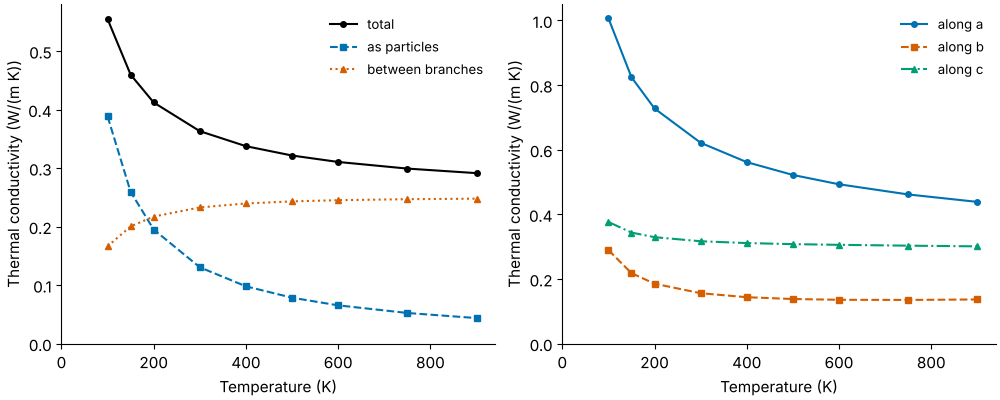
The lattice's thermal conductivity of S347, from the first run (on a mesh, with Lorentzian lines), as the mean over directions with its two parts (left), and in total along the conventional cell's axes (right).

#### Which phonons carry it

| Frequency (THz) | Particle conductivity at 300 K (mW/(m K)) |
| --- | --- |
| 0.00 to 0.44 | 48.3 |
| 0.44 to 0.88 | 34.9 |
| 0.88 to 1.32 | 15.5 |
| 1.32 to 1.76 | 5.8 |
| 1.76 to 2.20 | 4.1 |
| 2.20 to 2.64 | 2.7 |
| 2.64 to 3.08 | 3.3 |
| 3.08 to 3.52 | 3.0 |
| 3.52 to 3.96 | 2.7 |
| 3.96 to 4.40 | 2.0 |
| 4.40 to 4.85 | 3.4 |
| 4.85 to 5.29 | 1.5 |
| 5.29 to 5.73 | 1.2 |
| 5.73 to 6.17 | 0.0 |
| 6.17 to 6.61 | 0.0 |
| 6.61 to 7.05 | 0.2 |
| 7.05 to 7.49 | 0.7 |
| 7.49 to 7.93 | 0.2 |
| 7.93 to 8.37 | 0.4 |
| 8.37 to 8.81 | 0.5 |

| Mean free path up to (nm) | Share of the particle conductivity |
| --- | --- |
| 0.12 | 0.5% |
| 0.24 | 3.3% |
| 0.48 | 12.2% |
| 0.96 | 23.6% |
| 1.9 | 32.4% |
| 3.9 | 45.2% |
| 7.7 | 58.0% |
| 15 | 68.1% |
| 31 | 88.1% |

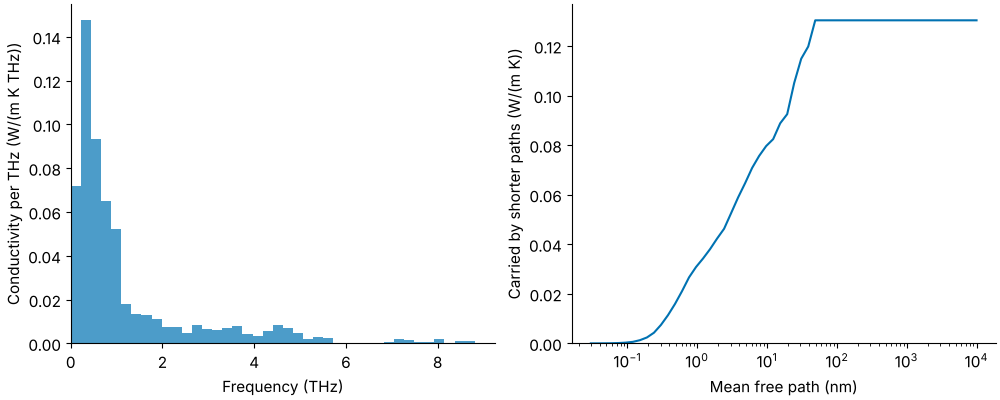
Which phonons of S347 carry the particle part of the conductivity at 300 K, by frequency (left) and accumulated over mean free path (right). Half of it comes from under 0.6 THz, and half from paths shorter than 4.9 nm.

Walls a distance L apart add a rate of about v/L to each mode. This is the mean conductivity with them, taking the terms between branches as unchanged, beside that of an isotopically pure crystal.

| T (K) | Large crystal | L = 10 nm | L = 30 nm | L = 100 nm | L = 1,000 nm | No isotopes |
| --- | --- | --- | --- | --- | --- | --- |
| 100 | 0.555 | 0.327 | 0.396 | 0.467 | 0.540 | 0.557 |
| 300 | 0.363 | 0.313 | 0.334 | 0.351 | 0.362 | 0.363 |
| 600 | 0.310 | 0.292 | 0.301 | 0.307 | 0.310 | 0.311 |

#### Convergence

At 300 K, as means over directions in W/(m K):

| Run | Wave vectors | Range of the constants (Å) | As particles | Between branches | Total |
| --- | --- | --- | --- | --- | --- |
| Main | 72 | 6.86 | 0.130 | 0.233 | 0.363 |
| Coarser mesh | 24 | 6.86 | 0.093 | 0.232 | 0.325 |
| Coarser mesh and shorter range | 24 | 5.63 | 0.086 | 0.232 | 0.318 |

The runs' differences give an error bar on the mean at 300 K. Where the finer mesh gives more, what a mesh misses is taken to go as its spacing.

| Source | Arithmetic | Change (W/(m K)) |
| --- | --- | --- |
| Mesh, carried on to an endless one | (0.363 − 0.325)/(∛(72/24) − 1) | 0.086 |
| Range of the constants | 0.318 − 0.325 | −0.007 |

The root of the sum of their squares is 0.086 W/(m K).

A finite mesh misses the longest sound waves, and relaxation times treat collisions that keep the crystal momentum as if they resisted the flow. Both tend to make the value too low, and leaving out four-phonon scattering and defects makes it too high.

### The polymorph's values

At 300 K the mean is 0.36 ± 0.09 W/(m K). That bar is the mean's alone, and covers the mesh and the range of the third-order constants, but those constants weren't tested against DFT for S347. It doesn't cover the harmonic supercell's size, four-phonon scattering, the shift of frequencies with temperature or defects, which may matter more.

At 300 K S347 conducts 0.621, 0.156 and 0.317 W/(m K) along its conventional axes a, b and c. Half of its particle part comes from mean free paths under 4.9 nm, and grains of 30 nm would bring the mean down to 0.334 W/(m K).

The formula for the coherence counts beating within one layer, chain or molecular unit as flow, even where no force joins that unit to the next. So it can overstate the conductivity across weak bonds, and with it the mean, which the bar doesn't cover. In S347 a coarser mesh changes the value at 300 K by −11%, so it isn't converged to better than that. With the force constants interpolated between the supercell's own wave vectors, S347 has imaginary modes down to 0.18i THz, which are left out of any sum that meets them. At q = (0, 0, 1/2) in the conventional cell's reciprocal axes, interpolation gives 0.18i THz, and a supercell that holds that wave vector gives 0.27 THz. So that mode is an artefact of the interpolation. The potential has no spins, so magnetic order, its heat capacity and its coupling to the lattice are left out. In S347 44% of the rms force at 600 K isn't harmonic, so its values at that temperature and above are rough. For Sn in S347 41% of the rms force isn't harmonic at 300 K, so that element's motion is rough from there. No separate long-range electric term is added to the phonons, so the splitting of longitudinal from transverse optical modes is missing at Γ and rough near it. The values are for a perfect crystal, and assume that the phase survives at each temperature.



## Inelastic neutron scattering of polymorph S347

The phonons here are calculated in the learned interatomic potential that was used for the structure search.

A neutron that creates a phonon loses that phonon's energy, so the scattering at each momentum transfer Q maps the spectrum. For one mode of angular frequency ω and eigenvector e, the strength is |Σ b·exp(−Q·U·Q/2)·(Q·e)/√m|²·(n + 1)·ħ/(2ω). Σ runs over the primitive cell's N atoms, b is the natural element's coherent scattering length in pymatgen's table, U the atom's mean square displacement, m its mass and n the mode's occupation. The dynamical matrix is taken at Q with the atoms' positions in its phases, so e already holds the phase factor through which the atoms interfere. S(Q, E) is the sum of the strengths in an energy bin, averaged over the directions of Q, and divided by N and by the bin's width. Modes under 0.1 THz are left out.

### Polymorph S347

The phonons are the learned potential's, from a supercell of 1380 atoms. In each of 40 shells of Q, 0.25 1/Å thick, 100 vectors were drawn at random. The table gives S(Q, E) in thousandths of fm² per meV and atom, averaged over ranges of Q in 1/Å. Empty rows are skipped. Below the optical modes the scattering comes from few of the vectors, and is the least sure. Warming fills the low modes, but its thermal factor also weakens every one-phonon line, so the warm spectrum can lie under the cold one at high energies.

| Energy (meV) | 20 K, Q 0 to 2 | 20 K, Q 2 to 4 | 20 K, Q 4 to 6 | 20 K, Q 6 to 8 | 20 K, Q 8 to 10 | 300 K, Q 2 to 10 |
| --- | --- | --- | --- | --- | --- | --- |
| 0.0 to 0.9 | 2.4 | 15.5 | 50.4 | 123.3 | 252.7 | 503.7 |
| 0.9 to 1.9 | 5.5 | 60.8 | 171.8 | 310.5 | 435.1 | 994.3 |
| 1.9 to 2.8 | 7.1 | 83.2 | 249.1 | 422.7 | 620.9 | 1054.5 |
| 2.8 to 3.8 | 8.5 | 92.7 | 243.0 | 416.0 | 619.5 | 844.0 |
| 3.8 to 4.7 | 8.9 | 90.4 | 238.7 | 435.9 | 627.2 | 744.6 |
| 4.7 to 5.7 | 10.0 | 99.4 | 250.9 | 461.2 | 644.7 | 656.1 |
| 5.7 to 6.6 | 7.5 | 80.9 | 220.3 | 369.7 | 542.4 | 510.5 |
| 6.6 to 7.6 | 7.4 | 77.8 | 199.1 | 345.2 | 512.3 | 416.9 |
| 7.6 to 8.5 | 6.3 | 75.6 | 190.4 | 334.8 | 505.1 | 375.3 |
| 8.5 to 9.5 | 6.4 | 67.2 | 170.7 | 297.4 | 444.3 | 311.1 |
| 9.5 to 10.4 | 4.9 | 47.0 | 118.4 | 218.9 | 328.1 | 216.5 |
| 10.4 to 11.4 | 6.3 | 55.1 | 133.1 | 247.0 | 372.6 | 234.9 |
| 11.4 to 12.3 | 4.2 | 41.6 | 102.3 | 182.2 | 277.4 | 168.1 |
| 12.3 to 13.3 | 5.8 | 50.4 | 126.7 | 223.1 | 338.6 | 196.0 |
| 13.3 to 14.2 | 5.4 | 40.2 | 97.6 | 178.7 | 264.3 | 146.3 |
| 14.2 to 15.2 | 5.2 | 39.3 | 100.5 | 177.4 | 266.9 | 140.0 |
| 15.2 to 16.1 | 5.9 | 39.9 | 105.7 | 190.6 | 279.3 | 140.6 |
| 16.1 to 17.1 | 6.2 | 36.7 | 99.1 | 178.4 | 268.0 | 126.3 |
| 17.1 to 18.0 | 7.1 | 40.3 | 104.5 | 191.4 | 285.4 | 131.0 |
| 18.0 to 19.0 | 3.6 | 19.9 | 52.3 | 94.2 | 144.5 | 60.9 |
| 19.0 to 19.9 | 4.1 | 19.8 | 53.5 | 96.7 | 148.2 | 62.9 |
| 19.9 to 20.9 | 3.7 | 18.6 | 48.1 | 93.9 | 140.9 | 60.1 |
| 20.9 to 21.8 | 3.3 | 15.7 | 41.3 | 80.0 | 120.6 | 49.8 |
| 21.8 to 22.8 | 2.8 | 12.9 | 35.1 | 61.0 | 99.7 | 38.5 |
| 22.8 to 23.7 | 2.0 | 10.1 | 27.7 | 47.5 | 73.9 | 29.3 |
| 23.7 to 24.7 | 0.0 | 0.3 | 0.5 | 1.9 | 2.2 | 0.9 |
| 27.5 to 28.5 | 0.7 | 3.8 | 11.7 | 22.1 | 27.8 | 11.8 |
| 28.5 to 29.4 | 1.0 | 6.5 | 13.8 | 27.6 | 44.4 | 16.0 |
| 29.4 to 30.4 | 0.8 | 4.7 | 12.9 | 23.5 | 41.4 | 12.3 |
| 30.4 to 31.3 | 3.5 | 17.7 | 45.2 | 87.3 | 129.1 | 43.9 |
| 31.3 to 32.3 | 4.1 | 22.3 | 58.4 | 109.2 | 168.5 | 56.5 |
| 32.3 to 33.2 | 3.1 | 16.6 | 43.7 | 77.1 | 123.4 | 41.3 |
| 33.2 to 34.2 | 1.8 | 9.5 | 26.7 | 47.9 | 68.8 | 23.5 |
| 34.2 to 35.1 | 1.4 | 7.6 | 18.9 | 40.5 | 58.0 | 19.1 |
| 35.1 to 36.0 | 2.0 | 11.9 | 30.6 | 54.7 | 86.4 | 28.2 |
| 36.0 to 37.0 | 1.1 | 4.9 | 14.1 | 28.3 | 38.4 | 13.0 |

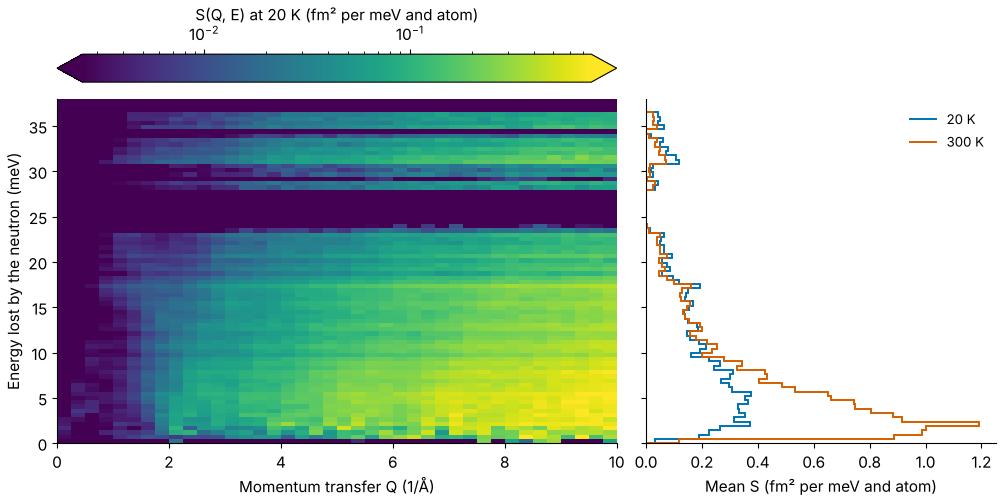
The coherent one-phonon scattering by a powder of S347 at 20 K (left, on a logarithmic scale), and its mean over Q from 2 to 10 1/Å at two temperatures (right). The speckle comes from sampling 100 vectors in each shell of Q.

These are the peaks of the mean spectrum at 20 K. A peak is a bin, 0.47 meV wide, that stands over three combined standard errors above the dip between it and any higher one. The search starts after the first bin that lies wholly above 0.1 THz, and at most the ten highest are listed.

| Energy (meV) | THz | S (fm² per meV and atom) | Standard error of S over ten batches of directions |
| --- | --- | --- | --- |
| 2.1 | 0.52 | 0.3724 | ±0.0148 |
| 5.5 | 1.32 | 0.3750 | ±0.0057 |
| 7.8 | 1.89 | 0.3110 | ±0.0038 |
| 8.8 | 2.12 | 0.2634 | ±0.0029 |
| 10.7 | 2.58 | 0.2149 | ±0.0032 |
| 12.6 | 3.04 | 0.1859 | ±0.0023 |
| 15.4 | 3.73 | 0.1687 | ±0.0021 |
| 17.3 | 4.19 | 0.1919 | ±0.0025 |
| 20.6 | 4.99 | 0.0924 | ±0.0015 |
| 31.1 | 7.51 | 0.1161 | ±0.0022 |

### Limits

As a test, six supercells were drawn from the harmonic phonons' own distribution of displacements, with zero-point motion. This is the rms force that the harmonic constants miss in them, as a share of the whole, at the first of 100, 300 and 600 K where it passes 40%. The test's supercell is smaller than the phonons', and has harmonic constants of its own. A large share need not shift an element's mean frequency much.

| T (K) | All atoms of S347 | Sc | Br | Sn | Gd | Ho |
| --- | --- | --- | --- | --- | --- | --- |
| 300 | 31% | 32% | 31% | 41% | 29% | 30% |
| 600 | 44% | 41% | 42% | 55% | 46% | 51% |

The bars cover the sampling alone. Incoherent scattering, absorption, scattering by several phonons and the modes' widths are left out, as is which Q and E an instrument can reach. With the force constants interpolated between the supercell's own wave vectors, S347 has imaginary modes down to 0.18i THz, which are left out of any sum that meets them. At q = (0, 0, 1/2) in the conventional cell's reciprocal axes, interpolation gives 0.18i THz, and a supercell that holds that wave vector gives 0.27 THz. So that mode is an artefact of the interpolation. In S347 44% of the rms force at 600 K isn't harmonic, so its values at that temperature and above are rough. For Sn in S347 41% of the rms force isn't harmonic at 300 K, so that element's motion is rough from there. No separate long-range electric term is added to the phonons, so the splitting of longitudinal from transverse optical modes is missing at Γ and rough near it. Neutrons are strongly absorbed by natural Gd, and that absorption is left out. The potential has no spins, and magnetic scattering is left out. The scattering length of Gd is complex and depends on energy, and one real number is used for it.

## Powder patterns and thermal motion of polymorph S347

DFT here is VASP in r²SCAN+rVV10.

The phonons here are calculated in the learned interatomic potential that was used for the structure search.

A powder pattern is how a laboratory would recognise the phase. The lines' places follow from the cell by Bragg's law, λ = 2d sin θ, and their strengths from the structure factor F = Σ f·exp(−2π² g·U·g)·exp(2πi g·r), summed over the atoms. Here g is the reciprocal vector of length 1/d, r an atom's place, U its tensor of mean square displacements, and f its scattering strength. For X-rays f starts at the atomic number and falls with sin θ/λ, and for neutrons it's a fixed length, which doesn't grow with the atomic number. Both come from standard tables for neutral, natural atoms. The wavelength is set to λ = 1.5406 Å (copper Kα₁) throughout.

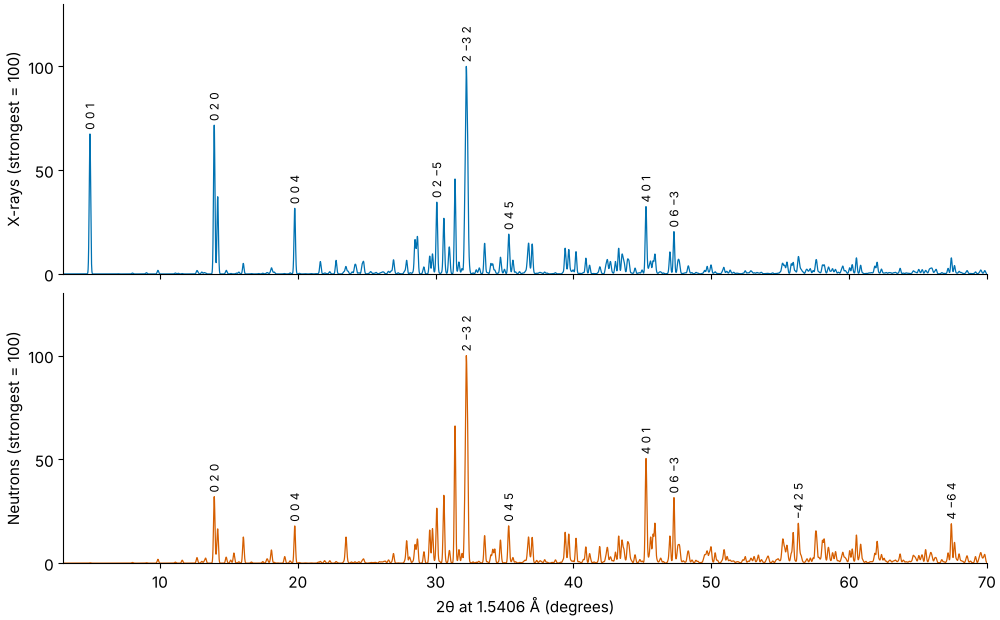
The calculated powder pattern of S347, for X-rays (top) and neutrons (bottom). Lines are given a full width of 0.12°, and some strong peaks are labelled, in the conventional cell of S347, by the reflection that adds the most at their top.

### Polymorph S347

DFT's static cell, in P1, has a = 7.971, b = 12.677 and c = 17.998 Å, with α = 82.6°, β = 83.1° and γ = 90.0°. The thermal strain comes from the learned potential's phonons in twelve strained cells. To first order it is the elastic compliance times Σ E·γ/V, where E is a mode's energy with its zero-point part, γ its Grüneisen tensor and V the volume. At 300 K that gives 0.45%, 0.94% and 1.14% along a, b and c. The cell then has a = 8.007, b = 12.796 and c = 18.204 Å, with α = 82.8°, β = 83.3° and γ = 90.0°, which is 2.7% larger in volume. The fractional coordinates are left as DFT's.

#### Thermal motion

An atom of mass m has U = Σ E·e·e*/(m·ω²), averaged over the mesh's wave vectors and summed over the branches, where E is a mode's energy with its zero-point part and e the atom's part of its eigenvector. These come from the learned potential's harmonic phonons, on a mesh of 10×6×4. A finite mesh misses a little of the longest waves' motion. At 300 K the distinct sites have the following, in Å², with B = 8π²U for the mean.

| Element and Wyckoff letter | x | y | z | Least U | Middle | Greatest | Mean U | B |
| --- | --- | --- | --- | --- | --- | --- | --- | --- |
| Sc a | 0.0907 | 0.2049 | 0.7404 | 0.0150 | 0.0162 | 0.0227 | 0.0180 | 1.42 |
| Sc a | 0.8186 | 0.7032 | 0.7417 | 0.0147 | 0.0162 | 0.0217 | 0.0175 | 1.38 |
| Sc a | 0.6433 | 0.0363 | 0.4642 | 0.0142 | 0.0150 | 0.0232 | 0.0175 | 1.38 |
| Sc a | 0.3784 | 0.5363 | 0.4570 | 0.0143 | 0.0163 | 0.0229 | 0.0178 | 1.41 |
| Br a | 0.8895 | 0.1731 | 0.3981 | 0.0165 | 0.0219 | 0.0297 | 0.0227 | 1.79 |
| Br a | 0.0681 | 0.8356 | 0.6897 | 0.0182 | 0.0242 | 0.0405 | 0.0276 | 2.18 |
| Br a | 0.9842 | 0.2335 | 0.0728 | 0.0151 | 0.0183 | 0.0194 | 0.0176 | 1.39 |
| Br a | 0.1820 | 0.9735 | 0.3232 | 0.0156 | 0.0192 | 0.0218 | 0.0189 | 1.49 |
| Br a | 0.1599 | 0.1390 | 0.6138 | 0.0164 | 0.0576 | 0.0846 | 0.0529 | 4.17 |
| Br a | 0.8032 | 0.7710 | 0.8818 | 0.0138 | 0.0181 | 0.0196 | 0.0171 | 1.35 |
| Br a | 0.2287 | 0.0085 | 0.1365 | 0.0147 | 0.0174 | 0.0202 | 0.0174 | 1.38 |
| Br a | 0.8569 | 0.8873 | 0.4994 | 0.0184 | 0.0294 | 0.0466 | 0.0314 | 2.48 |
| Br a | 0.0095 | 0.9817 | 0.9688 | 0.0169 | 0.0190 | 0.0244 | 0.0201 | 1.59 |
| Br a | 0.2015 | 0.2609 | 0.2355 | 0.0159 | 0.0164 | 0.0248 | 0.0190 | 1.50 |
| Br a | 0.8400 | 0.0625 | 0.7849 | 0.0189 | 0.0196 | 0.0423 | 0.0269 | 2.13 |
| Br a | 0.6281 | 0.6753 | 0.3959 | 0.0180 | 0.0225 | 0.0248 | 0.0218 | 1.72 |
| Br a | 0.8634 | 0.3409 | 0.6888 | 0.0179 | 0.0226 | 0.0374 | 0.0260 | 2.05 |
| Br a | 0.7481 | 0.7306 | 0.0671 | 0.0130 | 0.0169 | 0.0193 | 0.0164 | 1.30 |
| Br a | 0.9228 | 0.4797 | 0.3223 | 0.0142 | 0.0182 | 0.0213 | 0.0179 | 1.42 |
| Br a | 0.7388 | 0.6214 | 0.6276 | 0.0147 | 0.0430 | 0.0570 | 0.0382 | 3.02 |
| Br a | 0.5774 | 0.2665 | 0.8755 | 0.0141 | 0.0208 | 0.0244 | 0.0198 | 1.56 |
| Br a | 0.9828 | 0.5128 | 0.1358 | 0.0138 | 0.0165 | 0.0199 | 0.0167 | 1.32 |
| Br a | 0.6054 | 0.4063 | 0.5049 | 0.0181 | 0.0270 | 0.0443 | 0.0298 | 2.35 |
| Br a | 0.7760 | 0.4823 | 0.9762 | 0.0160 | 0.0169 | 0.0208 | 0.0179 | 1.41 |
| Br a | 0.9487 | 0.7635 | 0.2304 | 0.0152 | 0.0165 | 0.0221 | 0.0179 | 1.42 |
| Br a | 0.5744 | 0.5666 | 0.8181 | 0.0154 | 0.0173 | 0.0222 | 0.0183 | 1.45 |
| Br a | 0.4280 | 0.1727 | 0.4037 | 0.0166 | 0.0261 | 0.0295 | 0.0241 | 1.90 |
| Br a | 0.5972 | 0.8523 | 0.7153 | 0.0175 | 0.0246 | 0.0323 | 0.0248 | 1.96 |
| Br a | 0.5089 | 0.2347 | 0.0717 | 0.0155 | 0.0172 | 0.0208 | 0.0178 | 1.41 |
| Br a | 0.6741 | 0.9691 | 0.3237 | 0.0138 | 0.0183 | 0.0204 | 0.0175 | 1.38 |
| Br a | 0.6462 | 0.1219 | 0.5919 | 0.0147 | 0.0390 | 0.0624 | 0.0387 | 3.06 |
| Br a | 0.2792 | 0.7635 | 0.8772 | 0.0154 | 0.0185 | 0.0217 | 0.0185 | 1.46 |
| Br a | 0.7287 | 0.0073 | 0.1369 | 0.0139 | 0.0174 | 0.0182 | 0.0165 | 1.30 |
| Br a | 0.4055 | 0.8963 | 0.5123 | 0.0181 | 0.0346 | 0.0470 | 0.0332 | 2.62 |
| Br a | 0.5418 | 0.9812 | 0.9672 | 0.0181 | 0.0185 | 0.0265 | 0.0210 | 1.66 |
| Br a | 0.7015 | 0.2625 | 0.2349 | 0.0157 | 0.0194 | 0.0228 | 0.0193 | 1.52 |
| Br a | 0.3183 | 0.0669 | 0.7943 | 0.0178 | 0.0212 | 0.0305 | 0.0232 | 1.83 |
| Br a | 0.1770 | 0.6775 | 0.3828 | 0.0163 | 0.0173 | 0.0236 | 0.0191 | 1.51 |
| Br a | 0.3452 | 0.3488 | 0.7060 | 0.0195 | 0.0219 | 0.0408 | 0.0274 | 2.16 |
| Br a | 0.2395 | 0.7343 | 0.0651 | 0.0151 | 0.0168 | 0.0202 | 0.0174 | 1.37 |
| Br a | 0.4242 | 0.4698 | 0.3165 | 0.0138 | 0.0173 | 0.0192 | 0.0168 | 1.33 |
| Br a | 0.1402 | 0.3889 | 0.4849 | 0.0190 | 0.0267 | 0.0366 | 0.0274 | 2.17 |
| Br a | 0.0275 | 0.2693 | 0.8775 | 0.0146 | 0.0202 | 0.0217 | 0.0189 | 1.49 |
| Br a | 0.4682 | 0.5143 | 0.1325 | 0.0129 | 0.0169 | 0.0194 | 0.0164 | 1.29 |
| Br a | 0.2516 | 0.6146 | 0.5740 | 0.0152 | 0.0481 | 0.0588 | 0.0407 | 3.21 |
| Br a | 0.2611 | 0.4815 | 0.9694 | 0.0165 | 0.0170 | 0.0216 | 0.0184 | 1.45 |
| Br a | 0.4516 | 0.7639 | 0.2233 | 0.0158 | 0.0174 | 0.0207 | 0.0180 | 1.42 |
| Br a | 0.0380 | 0.5636 | 0.7965 | 0.0167 | 0.0228 | 0.0346 | 0.0247 | 1.95 |
| Sn a | 0.1368 | 0.0380 | 0.4768 | 0.0175 | 0.0209 | 0.0515 | 0.0300 | 2.36 |
| Sn a | 0.8890 | 0.5537 | 0.4762 | 0.0187 | 0.0233 | 0.0403 | 0.0274 | 2.16 |
| Sn a | 0.2716 | 0.1300 | 0.9805 | 0.0170 | 0.0251 | 0.0282 | 0.0234 | 1.85 |
| Sn a | 0.3353 | 0.6902 | 0.7217 | 0.0206 | 0.0243 | 0.0364 | 0.0271 | 2.14 |
| Gd a | 0.9526 | 0.1039 | 0.2299 | 0.0115 | 0.0162 | 0.0201 | 0.0160 | 1.26 |
| Gd a | 0.7008 | 0.6043 | 0.2266 | 0.0115 | 0.0150 | 0.0199 | 0.0155 | 1.22 |
| Gd a | 0.5180 | 0.6383 | 0.9716 | 0.0115 | 0.0131 | 0.0206 | 0.0151 | 1.19 |
| Gd a | 0.4549 | 0.1054 | 0.2277 | 0.0116 | 0.0181 | 0.0210 | 0.0169 | 1.33 |
| Ho a | 0.0196 | 0.6385 | 0.9753 | 0.0115 | 0.0193 | 0.0212 | 0.0173 | 1.37 |
| Ho a | 0.7722 | 0.1406 | 0.9807 | 0.0135 | 0.0185 | 0.0209 | 0.0176 | 1.39 |
| Ho a | 0.5936 | 0.1990 | 0.7317 | 0.0146 | 0.0154 | 0.0293 | 0.0198 | 1.56 |
| Ho a | 0.1990 | 0.6093 | 0.2284 | 0.0114 | 0.0144 | 0.0196 | 0.0151 | 1.20 |

| T (K) | Mean U of Sc | Mean U of Br | Mean U of Sn | Mean U of Gd | Mean U of Ho |
| --- | --- | --- | --- | --- | --- |
| 0 | 0.0025 | 0.0026 | 0.0024 | 0.0015 | 0.0016 |
| 100 | 0.0066 | 0.0081 | 0.0093 | 0.0055 | 0.0060 |
| 200 | 0.0120 | 0.0155 | 0.0181 | 0.0106 | 0.0117 |
| 300 | 0.0177 | 0.0230 | 0.0270 | 0.0158 | 0.0175 |
| 400 | 0.0234 | 0.0306 | 0.0359 | 0.0211 | 0.0232 |
| 600 | 0.0350 | 0.0458 | 0.0538 | 0.0316 | 0.0348 |
| 900 | 0.0523 | 0.0686 | 0.0806 | 0.0473 | 0.0522 |

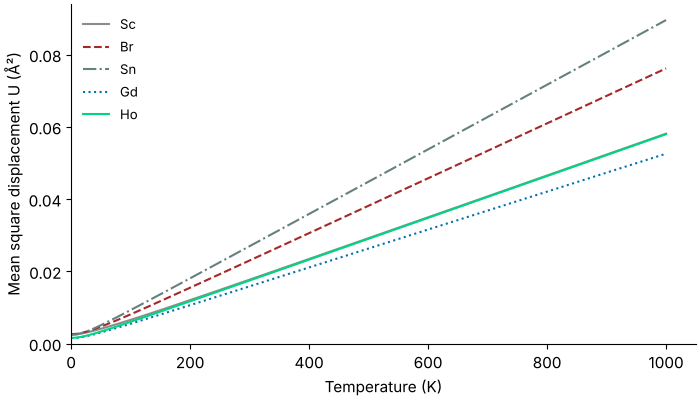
The harmonic mean square displacement along one direction in S347, averaged over directions and over each element's atoms. What remains at 0 K is zero-point motion.

#### The strongest X-ray line, worked through

For 0 2 0, d = 6.3474 Å, so 2θ = 13.94° and sin θ/λ = 0.0788 per Å. Each element's sum is over its atoms in the calculated cell of 60, and holds their phases and thermal factors.

| Element | f (electrons) | Sum, real part | Imaginary part |
| --- | --- | --- | --- |
| Sc | 19.14 | 0.118 | 1.950 |
| Br | 33.34 | −0.206 | 0.158 |
| Sn | 47.57 | 0.852 | 2.716 |
| Gd | 60.87 | 0.591 | 3.849 |
| Ho | 64.01 | −0.957 | 3.507 |

Adding f times each sum gives |F| = 630.6 electrons. The line's strength is |F|² times the number of equivalent reflections, 2, times the Lorentz and polarisation factor (1 + cos²2θ)/(sin²θ·cos θ) = 132.8. Neutrons have the same form without the factor 1 + cos²2θ.

#### Lines

From 2θ = 3.1° to 70°, 321 distinct reflections reach 1% of the strongest for X-rays or for neutrons. These are the 150 strongest. Reflections that overlap are listed apart.

| h k l | d (Å) | 2θ (°) | Equivalents | X-ray F (electrons) | X-ray strength (strongest = 100) | Neutron F (fm) | Neutron strength (strongest = 100) |
| --- | --- | --- | --- | --- | --- | --- | --- |
| 0 0 1 | 17.9360 | 4.92 | 2 | 215.4 | 95.0 | 2.6 | 0.3 |
| 1 0 −1 | 6.9712 | 12.69 | 2 | 83.9 | 2.1 | 25.3 | 4.0 |
| 1 1 1 | 6.6421 | 13.32 | 2 | 45.2 | 0.6 | 24.9 | 3.5 |
| 0 2 0 | 6.3474 | 13.94 | 2 | 630.6 | 100.0 | 95.1 | 47.0 |
| −1 1 1 | 6.2759 | 14.10 | 2 | 66.8 | 1.1 | 26.6 | 3.6 |
| 0 2 1 | 6.2348 | 14.19 | 2 | 463.7 | 52.1 | 69.5 | 24.3 |
| 0 0 3 | 5.9787 | 14.81 | 2 | 96.1 | 2.1 | 29.7 | 4.1 |
| 0 2 −1 | 5.7608 | 15.37 | 2 | 12.3 | 0.0 | 41.4 | 7.4 |
| 0 2 2 | 5.5177 | 16.05 | 2 | 194.1 | 7.1 | 66.7 | 17.5 |
| 0 2 −2 | 4.8993 | 18.09 | 2 | 159.3 | 3.7 | 55.0 | 9.4 |
| 0 2 3 | 4.6532 | 19.06 | 2 | 21.4 | 0.1 | 40.7 | 4.7 |
| 0 0 4 | 4.4840 | 19.78 | 2 | 602.1 | 44.5 | 101.8 | 27.1 |
| 0 2 −3 | 4.1028 | 21.64 | 2 | 286.7 | 8.4 | 24.1 | 1.3 |
| 0 2 4 | 3.9002 | 22.78 | 2 | 317.3 | 9.2 | 23.7 | 1.1 |
| 2 −1 1 | 3.7852 | 23.48 | 2 | 165.2 | 2.3 | 73.3 | 10.1 |
| 2 1 0 | 3.7782 | 23.53 | 2 | 159.0 | 2.2 | 73.5 | 10.1 |
| 2 1 2 | 3.6842 | 24.14 | 2 | 241.8 | 4.7 | 7.4 | 0.1 |
| −2 1 1 | 3.6711 | 24.22 | 2 | 242.0 | 4.7 | 12.1 | 0.3 |
| 2 −1 2 | 3.6057 | 24.67 | 2 | 271.9 | 5.7 | 30.5 | 1.6 |
| 2 1 −1 | 3.5905 | 24.78 | 2 | 309.5 | 7.4 | 40.1 | 2.7 |
| 0 2 5 | 3.3057 | 26.95 | 2 | 363.2 | 8.5 | 67.4 | 6.5 |
| 0 4 1 | 3.1947 | 27.91 | 2 | 373.4 | 8.3 | 105.4 | 15.0 |
| 0 4 0 | 3.1737 | 28.09 | 2 | 16.8 | 0.0 | 48.4 | 3.1 |
| 2 1 4 | 3.1287 | 28.51 | 2 | 576.2 | 19.0 | 98.8 | 12.6 |
| 0 4 2 | 3.1174 | 28.61 | 2 | 385.6 | 8.4 | 62.2 | 5.0 |
| −2 1 3 | 3.1088 | 28.69 | 2 | 630.6 | 22.4 | 111.4 | 15.9 |
| 0 4 −1 | 3.0600 | 29.16 | 2 | 266.4 | 3.9 | 80.9 | 8.1 |
| 2 −1 4 | 3.0177 | 29.58 | 2 | 478.5 | 12.1 | 141.3 | 24.1 |
| 2 1 −3 | 2.9981 | 29.78 | 2 | 498.8 | 12.9 | 142.2 | 24.1 |
| 0 2 −5 | 2.9676 | 30.09 | 2 | 943.0 | 45.2 | 179.9 | 37.8 |
| 0 4 3 | 2.9613 | 30.15 | 2 | 202.7 | 2.1 | 56.4 | 3.7 |
| 2 3 1 | 2.9191 | 30.60 | 2 | 621.0 | 18.9 | 154.1 | 26.9 |
| 2 −3 0 | 2.9190 | 30.60 | 2 | 572.3 | 16.1 | 137.2 | 21.3 |
| 2 3 2 | 2.8859 | 30.96 | 2 | 409.8 | 8.0 | 45.4 | 2.3 |
| −2 3 1 | 2.8811 | 31.01 | 2 | 472.4 | 10.6 | 58.4 | 3.8 |
| 2 −3 1 | 2.8811 | 31.02 | 2 | 98.0 | 0.5 | 56.1 | 3.5 |
| 0 2 6 | 2.8455 | 31.41 | 2 | 1178.5 | 64.4 | 304.5 | 100.0 |
| 2 1 5 | 2.8202 | 31.70 | 2 | 362.0 | 6.0 | 93.5 | 9.3 |
| −2 1 4 | 2.8013 | 31.92 | 2 | 275.8 | 3.4 | 79.4 | 6.6 |
| 2 3 3 | 2.7842 | 32.12 | 2 | 940.0 | 39.0 | 189.2 | 37.0 |
| −2 3 2 | 2.7757 | 32.22 | 2 | 928.3 | 37.8 | 189.7 | 37.0 |
| 2 −3 2 | 2.7756 | 32.22 | 2 | 1385.5 | 84.3 | 302.4 | 94.0 |
| 2 3 −1 | 2.7674 | 32.32 | 2 | 1341.1 | 78.4 | 291.1 | 86.6 |
| 0 4 4 | 2.7588 | 32.43 | 2 | 382.6 | 6.3 | 30.2 | 0.9 |
| 0 4 −3 | 2.6680 | 33.56 | 2 | 691.5 | 19.2 | 140.5 | 18.8 |
| 2 3 4 | 2.6339 | 34.01 | 2 | 412.7 | 6.7 | 78.9 | 5.8 |
| −2 3 3 | 2.6231 | 34.15 | 2 | 367.6 | 5.2 | 67.3 | 4.2 |
| 2 −3 3 | 2.6230 | 34.16 | 2 | 128.6 | 0.6 | 77.3 | 5.5 |
| 2 3 −2 | 2.6125 | 34.30 | 2 | 240.8 | 2.2 | 104.6 | 10.0 |
| 0 2 −6 | 2.5824 | 34.71 | 2 | 501.1 | 9.4 | 134.6 | 16.2 |
| 0 4 5 | 2.5404 | 35.30 | 2 | 738.5 | 19.6 | 158.5 | 21.8 |
| 2 1 6 | 2.5358 | 35.37 | 2 | 458.4 | 7.5 | 54.7 | 2.6 |
| −2 1 5 | 2.5189 | 35.61 | 2 | 507.9 | 9.1 | 67.0 | 3.8 |
| 0 4 −4 | 2.4496 | 36.66 | 2 | 412.8 | 5.6 | 61.8 | 3.1 |
| 2 −3 4 | 2.4463 | 36.71 | 2 | 264.4 | 2.3 | 71.7 | 4.2 |
| 2 −1 6 | 2.4428 | 36.76 | 2 | 715.1 | 16.8 | 134.0 | 14.5 |
| 2 1 −5 | 2.4268 | 37.01 | 2 | 776.0 | 19.5 | 151.8 | 18.3 |
| 2 1 7 | 2.2850 | 39.40 | 2 | 769.5 | 16.7 | 171.4 | 20.9 |
| −2 1 6 | 2.2703 | 39.67 | 2 | 757.8 | 16.0 | 171.7 | 20.7 |
| 0 0 8 | 2.2420 | 40.19 | 2 | 742.9 | 14.9 | 153.3 | 16.1 |
| 2 −1 7 | 2.2044 | 40.91 | 2 | 582.4 | 8.8 | 126.9 | 10.7 |
| 2 1 −6 | 2.1906 | 41.18 | 2 | 478.8 | 5.9 | 100.4 | 6.6 |
| 2 −5 0 | 2.1543 | 41.90 | 2 | 300.4 | 2.2 | 98.1 | 6.1 |
| 2 5 1 | 2.1537 | 41.91 | 2 | 275.1 | 1.9 | 94.4 | 5.7 |
| 0 6 1 | 2.1326 | 42.35 | 2 | 433.5 | 4.5 | 76.9 | 3.7 |
| 2 −5 1 | 2.1282 | 42.44 | 2 | 418.4 | 4.2 | 87.5 | 4.8 |
| 2 5 0 | 2.1257 | 42.49 | 2 | 487.0 | 5.7 | 105.0 | 6.9 |
| 2 5 3 | 2.1184 | 42.65 | 2 | 427.5 | 4.3 | 57.4 | 2.0 |
| −2 5 2 | 2.1152 | 42.71 | 2 | 470.5 | 5.2 | 70.8 | 3.1 |
| 2 3 7 | 2.0993 | 43.05 | 2 | 587.0 | 8.0 | 109.4 | 7.3 |
| −2 3 6 | 2.0885 | 43.29 | 2 | 596.6 | 8.2 | 116.3 | 8.1 |
| 2 −3 6 | 2.0884 | 43.29 | 2 | 624.1 | 8.9 | 135.3 | 11.0 |
| 0 6 3 | 2.0783 | 43.51 | 2 | 241.5 | 1.3 | 75.9 | 3.4 |
| 2 3 −5 | 2.0778 | 43.52 | 2 | 611.8 | 8.5 | 133.7 | 10.6 |
| 2 −5 2 | 2.0747 | 43.59 | 2 | 511.2 | 5.9 | 94.0 | 5.3 |
| 0 6 −1 | 2.0712 | 43.67 | 2 | 311.8 | 2.2 | 87.4 | 4.5 |
| 2 5 −1 | 2.0707 | 43.68 | 2 | 453.9 | 4.6 | 76.9 | 3.5 |
| 2 5 4 | 2.0594 | 43.93 | 2 | 615.8 | 8.4 | 148.3 | 12.9 |
| −2 5 3 | 2.0548 | 44.03 | 2 | 557.5 | 6.8 | 134.6 | 10.6 |
| 0 2 −8 | 2.0353 | 44.48 | 2 | 415.6 | 3.7 | 88.7 | 4.5 |
| 4 0 1 | 2.0018 | 45.26 | 2 | 1400.3 | 40.6 | 341.6 | 65.0 |
| 2 −1 8 | 1.9992 | 45.33 | 2 | 558.7 | 6.4 | 179.3 | 17.9 |
| 4 0 2 | 1.9910 | 45.52 | 2 | 430.6 | 3.8 | 74.0 | 3.0 |
| 2 1 −7 | 1.9873 | 45.61 | 2 | 571.9 | 6.7 | 181.5 | 18.1 |
| 2 5 5 | 1.9805 | 45.78 | 2 | 639.7 | 8.3 | 189.5 | 19.6 |
| −2 5 4 | 1.9749 | 45.91 | 2 | 714.3 | 10.2 | 209.6 | 23.9 |
| 0 2 9 | 1.9735 | 45.95 | 2 | 372.1 | 2.8 | 90.3 | 4.4 |
| 0 6 5 | 1.9315 | 47.01 | 2 | 876.8 | 14.6 | 190.2 | 18.9 |
| 0 6 −3 | 1.9203 | 47.30 | 2 | 1224.8 | 28.1 | 302.0 | 47.1 |
| 2 −5 4 | 1.9103 | 47.56 | 2 | 335.0 | 2.1 | 108.9 | 6.1 |
| 4 −2 1 | 1.9095 | 47.58 | 2 | 405.5 | 3.0 | 73.8 | 2.8 |
| 4 2 2 | 1.9069 | 47.65 | 2 | 484.7 | 4.3 | 103.1 | 5.4 |
| 2 5 −3 | 1.9044 | 47.72 | 2 | 299.5 | 1.6 | 103.1 | 5.4 |
| 4 2 3 | 1.8840 | 48.27 | 2 | 195.7 | 0.7 | 80.2 | 3.2 |
| −4 2 1 | 1.8796 | 48.39 | 2 | 224.9 | 0.9 | 83.3 | 3.4 |
| 0 6 6 | 1.8392 | 49.52 | 2 | 351.0 | 2.1 | 94.3 | 4.2 |
| 4 0 5 | 1.8327 | 49.71 | 2 | 536.1 | 4.8 | 114.2 | 6.2 |
| 0 6 −4 | 1.8271 | 49.87 | 2 | 230.3 | 0.9 | 113.2 | 6.1 |
| 4 0 −3 | 1.8231 | 49.99 | 2 | 533.0 | 4.7 | 117.9 | 6.5 |
| 2 1 −8 | 1.8130 | 50.29 | 2 | 257.7 | 1.1 | 105.6 | 5.2 |
| 0 4 9 | 1.7920 | 50.92 | 2 | 454.1 | 3.3 | 100.0 | 4.6 |
| 2 5 7 | 1.7905 | 50.96 | 2 | 185.1 | 0.5 | 110.0 | 5.5 |
| −2 5 6 | 1.7841 | 51.16 | 2 | 137.7 | 0.3 | 94.1 | 4.0 |
| 2 1 10 | 1.7230 | 53.11 | 2 | 125.9 | 0.2 | 95.0 | 3.8 |
| −2 1 9 | 1.7137 | 53.42 | 2 | 97.3 | 0.1 | 91.1 | 3.5 |
| 4 −2 6 | 1.6643 | 55.14 | 2 | 555.5 | 4.1 | 119.8 | 5.7 |
| 2 7 2 | 1.6626 | 55.20 | 2 | 444.6 | 2.6 | 131.9 | 7.0 |
| −2 7 1 | 1.6622 | 55.22 | 2 | 391.1 | 2.0 | 121.7 | 5.9 |
| 2 −7 0 | 1.6592 | 55.32 | 2 | 459.1 | 2.8 | 112.7 | 5.1 |
| 2 7 1 | 1.6587 | 55.34 | 2 | 394.6 | 2.0 | 94.8 | 3.6 |
| 4 2 −4 | 1.6548 | 55.49 | 2 | 613.3 | 4.9 | 139.0 | 7.7 |
| −2 3 9 | 1.6459 | 55.81 | 2 | 534.8 | 3.7 | 102.6 | 4.1 |
| 4 2 7 | 1.6421 | 55.95 | 2 | 721.4 | 6.7 | 232.2 | 21.1 |
| −4 2 5 | 1.6324 | 56.31 | 2 | 794.7 | 8.0 | 252.2 | 24.6 |
| 0 0 11 | 1.6305 | 56.38 | 2 | 628.7 | 5.0 | 130.4 | 6.6 |
| 4 −4 4 | 1.6041 | 57.40 | 2 | 435.4 | 2.3 | 99.2 | 3.7 |
| 0 4 −9 | 1.5998 | 57.57 | 2 | 563.2 | 3.8 | 195.9 | 14.4 |
| 4 4 −2 | 1.5983 | 57.63 | 2 | 473.8 | 2.7 | 111.1 | 4.6 |
| 0 8 2 | 1.5973 | 57.66 | 2 | 589.4 | 4.2 | 163.2 | 9.9 |
| −2 5 8 | 1.5875 | 58.05 | 2 | 267.2 | 0.8 | 91.8 | 3.1 |
| 4 −2 7 | 1.5870 | 58.07 | 2 | 488.4 | 2.8 | 149.3 | 8.2 |
| 0 8 3 | 1.5838 | 58.20 | 2 | 647.8 | 4.9 | 201.1 | 14.9 |
| 4 2 −5 | 1.5772 | 58.47 | 2 | 375.8 | 1.6 | 127.6 | 5.9 |
| 4 4 6 | 1.5756 | 58.53 | 2 | 518.3 | 3.1 | 125.0 | 5.7 |
| −4 4 4 | 1.5690 | 58.81 | 2 | 497.0 | 2.8 | 126.5 | 5.8 |
| 0 8 −1 | 1.5636 | 59.03 | 2 | 395.9 | 1.8 | 133.7 | 6.4 |
| 0 6 9 | 1.5511 | 59.55 | 2 | 649.7 | 4.7 | 138.1 | 6.8 |
| 0 6 −7 | 1.5394 | 60.05 | 2 | 600.4 | 3.9 | 154.9 | 8.4 |
| 2 3 11 | 1.5353 | 60.23 | 2 | 739.1 | 5.9 | 168.0 | 9.9 |
| −2 3 10 | 1.5282 | 60.54 | 2 | 695.9 | 5.2 | 159.4 | 8.8 |
| 2 −3 10 | 1.5281 | 60.54 | 2 | 707.8 | 5.4 | 179.8 | 11.2 |
| 2 3 −9 | 1.5212 | 60.85 | 2 | 682.4 | 4.9 | 175.9 | 10.6 |
| 4 0 9 | 1.4985 | 61.87 | 2 | 567.6 | 3.3 | 131.4 | 5.8 |
| 0 0 12 | 1.4947 | 62.04 | 2 | 811.9 | 6.7 | 201.2 | 13.5 |
| 4 0 −7 | 1.4880 | 62.35 | 2 | 537.1 | 2.9 | 130.1 | 5.6 |
| 0 4 −10 | 1.4838 | 62.55 | 2 | 228.4 | 0.5 | 101.0 | 3.4 |
| 4 6 0 | 1.4382 | 64.77 | 2 | 313.5 | 0.9 | 104.5 | 3.4 |
| 2 −5 9 | 1.4328 | 65.04 | 2 | 461.6 | 1.9 | 99.7 | 3.1 |
| 2 5 −8 | 1.4275 | 65.32 | 2 | 495.1 | 2.2 | 111.1 | 3.8 |
| 0 4 12 | 1.4228 | 65.56 | 2 | 277.6 | 0.7 | 145.4 | 6.5 |
| 0 2 −12 | 1.4158 | 65.92 | 2 | 455.0 | 1.8 | 122.6 | 4.6 |
| −2 5 10 | 1.4082 | 66.32 | 2 | 544.6 | 2.6 | 100.7 | 3.1 |
| 4 6 6 | 1.3921 | 67.19 | 2 | 637.7 | 3.5 | 151.1 | 6.8 |
| −4 6 4 | 1.3878 | 67.43 | 2 | 655.8 | 3.6 | 164.6 | 8.0 |
| 4 −6 4 | 1.3878 | 67.43 | 2 | 900.1 | 6.9 | 253.7 | 19.1 |
| 4 6 −2 | 1.3837 | 67.66 | 2 | 805.7 | 5.5 | 221.4 | 14.5 |
| 0 6 11 | 1.3778 | 67.98 | 2 | 371.8 | 1.2 | 127.2 | 4.8 |
| 4 6 7 | 1.3568 | 69.18 | 2 | 371.5 | 1.1 | 112.3 | 3.6 |
| 2 −5 10 | 1.3504 | 69.56 | 2 | 527.6 | 2.2 | 146.0 | 6.1 |
| 2 5 −9 | 1.3454 | 69.85 | 2 | 499.7 | 2.0 | 137.8 | 5.4 |

### Limits

As a test, six supercells were drawn from the harmonic phonons' own distribution of displacements, with zero-point motion. This is the rms force that the harmonic constants miss in them, as a share of the whole, at the first of 100, 300 and 600 K where it passes 40%. The test's supercell is smaller than the phonons', and has harmonic constants of its own. A large share need not shift an element's mean frequency much.

| T (K) | All atoms of S347 | Sc | Br | Sn | Gd | Ho |
| --- | --- | --- | --- | --- | --- | --- |
| 300 | 31% | 32% | 31% | 41% | 29% | 30% |
| 600 | 44% | 41% | 42% | 55% | 46% | 51% |

Texture, absorption, anomalous scattering and diffuse scattering are left out. The neutron pattern is the nuclei's alone, with no magnetic lines. Neutrons are strongly absorbed by natural Gd, and that absorption is left out. With the force constants interpolated between the supercell's own wave vectors, S347 has imaginary modes down to 0.18i THz, which are left out of any sum that meets them. At q = (0, 0, 1/2) in the conventional cell's reciprocal axes, interpolation gives 0.18i THz, and a supercell that holds that wave vector gives 0.27 THz. So that mode is an artefact of the interpolation. In S347 44% of the rms force at 600 K isn't harmonic, so its values at that temperature and above are rough. For Sn in S347 41% of the rms force isn't harmonic at 300 K, so that element's motion is rough from there. No separate long-range electric term is added to the phonons, so the splitting of longitudinal from transverse optical modes is missing at Γ and rough near it.

DFT did not finish relaxing S347, so its peaks' angles, and their shifts in the learned potential's cell, are for a cell that isn't at DFT's minimum.

## Local structure and the atoms' vibrations of polymorph S347

The phonons here are calculated in the learned interatomic potential that was used for the structure search.

Total scattering and X-ray absorption fine structure see distances between atoms, blurred by vibration. Neighbours tend to move together, so the blur is less than their separate motions would give. For two atoms joined by the unit vector d, the mean square relative displacement is σ² = d·U₁·d + d·U₂·d − 2⟨(d·u₁)(d·u₂)⟩, where U is an atom's own mean square displacement and the last term is summed over all the phonons with their phases.

### Polymorph S347

The phonons are the learned potential's, from a supercell of 1380 atoms and a mesh of 10×6×4 wave vectors. Distances are those of its static structure, with no thermal expansion.

#### Near contacts

Each row is a set of contacts that symmetry makes equal, in the first shell of its two elements. Two elements are listed if their shortest distance is within 1.25 times the larger of their nearest-neighbour distances. A shell ends at the widest gap in their distances that begins within 1.35 times the shortest. σ² is in Å². The last column is the share of the two atoms' separate motion at 300 K that their moving together removes.

| Pair | Length (Å) | In the primitive cell | σ² at 20 K | σ² at 100 K | σ² at 200 K | σ² at 300 K | σ² at 450 K | σ² at 600 K | Correlation |
| --- | --- | --- | --- | --- | --- | --- | --- | --- | --- |
| Sc–Br | 2.518 | 1 | 0.0023 | 0.0026 | 0.0035 | 0.0047 | 0.0067 | 0.0088 | 85% |
| Sc–Br | 2.523 | 1 | 0.0023 | 0.0026 | 0.0035 | 0.0048 | 0.0068 | 0.0089 | 86% |
| Sc–Br | 2.536 | 1 | 0.0024 | 0.0027 | 0.0038 | 0.0052 | 0.0074 | 0.0097 | 85% |
| Sc–Br | 2.585 | 1 | 0.0025 | 0.0029 | 0.0042 | 0.0058 | 0.0083 | 0.0108 | 84% |
| Sc–Br | 2.588 | 1 | 0.0026 | 0.0031 | 0.0044 | 0.0061 | 0.0088 | 0.0115 | 84% |
| Sc–Br | 2.598 | 1 | 0.0026 | 0.0030 | 0.0043 | 0.0059 | 0.0085 | 0.0111 | 84% |
| Sc–Br | 2.607 | 1 | 0.0026 | 0.0031 | 0.0044 | 0.0061 | 0.0088 | 0.0115 | 84% |
| Sc–Br | 2.621 | 1 | 0.0027 | 0.0033 | 0.0049 | 0.0069 | 0.0099 | 0.0131 | 81% |
| Sc–Br | 2.621 | 1 | 0.0027 | 0.0033 | 0.0049 | 0.0068 | 0.0098 | 0.0128 | 83% |
| Sc–Br | 2.651 | 1 | 0.0029 | 0.0035 | 0.0051 | 0.0072 | 0.0104 | 0.0136 | 77% |
| Sc–Br | 2.654 | 1 | 0.0028 | 0.0033 | 0.0048 | 0.0067 | 0.0097 | 0.0127 | 82% |
| Sc–Br | 2.659 | 1 | 0.0029 | 0.0036 | 0.0054 | 0.0076 | 0.0110 | 0.0145 | 79% |
| Sc–Br | 2.664 | 1 | 0.0028 | 0.0035 | 0.0052 | 0.0073 | 0.0105 | 0.0138 | 79% |
| Sc–Br | 2.667 | 1 | 0.0029 | 0.0037 | 0.0057 | 0.0080 | 0.0116 | 0.0153 | 77% |
| Sc–Br | 2.668 | 1 | 0.0029 | 0.0034 | 0.0050 | 0.0070 | 0.0101 | 0.0134 | 83% |
| Sc–Br | 2.669 | 1 | 0.0028 | 0.0034 | 0.0051 | 0.0071 | 0.0103 | 0.0136 | 82% |
| Sc–Br | 2.671 | 1 | 0.0027 | 0.0033 | 0.0049 | 0.0069 | 0.0099 | 0.0130 | 78% |
| Sc–Br | 2.680 | 1 | 0.0029 | 0.0037 | 0.0056 | 0.0078 | 0.0113 | 0.0149 | 80% |
| Sc–Br | 2.692 | 1 | 0.0030 | 0.0036 | 0.0054 | 0.0076 | 0.0110 | 0.0145 | 79% |
| Sc–Br | 2.701 | 1 | 0.0029 | 0.0036 | 0.0056 | 0.0078 | 0.0113 | 0.0149 | 78% |
| Sc–Br | 2.705 | 1 | 0.0030 | 0.0037 | 0.0056 | 0.0079 | 0.0114 | 0.0150 | 77% |
| Sc–Br | 2.726 | 1 | 0.0030 | 0.0037 | 0.0056 | 0.0078 | 0.0113 | 0.0149 | 74% |
| Sc–Br | 2.733 | 1 | 0.0028 | 0.0035 | 0.0052 | 0.0073 | 0.0105 | 0.0139 | 75% |
| Sc–Br | 2.736 | 1 | 0.0029 | 0.0036 | 0.0054 | 0.0075 | 0.0109 | 0.0144 | 75% |
| Sn–Br | 2.832 | 1 | 0.0028 | 0.0041 | 0.0071 | 0.0103 | 0.0152 | 0.0202 | 75% |
| Sn–Br | 2.844 | 1 | 0.0029 | 0.0043 | 0.0075 | 0.0109 | 0.0161 | 0.0214 | 73% |
| Sn–Br | 2.850 | 1 | 0.0030 | 0.0047 | 0.0082 | 0.0120 | 0.0177 | 0.0235 | 80% |
| Sn–Br | 2.854 | 1 | 0.0029 | 0.0044 | 0.0076 | 0.0111 | 0.0164 | 0.0218 | 81% |
| Sn–Br | 2.854 | 1 | 0.0029 | 0.0044 | 0.0076 | 0.0110 | 0.0163 | 0.0217 | 83% |
| Sn–Br | 2.856 | 1 | 0.0029 | 0.0045 | 0.0079 | 0.0115 | 0.0170 | 0.0225 | 77% |
| Sn–Br | 2.862 | 1 | 0.0031 | 0.0050 | 0.0089 | 0.0130 | 0.0193 | 0.0256 | 76% |
| Sn–Br | 2.875 | 1 | 0.0030 | 0.0047 | 0.0083 | 0.0121 | 0.0179 | 0.0238 | 81% |
| Sn–Br | 2.926 | 1 | 0.0031 | 0.0050 | 0.0088 | 0.0129 | 0.0191 | 0.0254 | 65% |
| Sn–Br | 2.937 | 1 | 0.0034 | 0.0062 | 0.0111 | 0.0164 | 0.0243 | 0.0323 | 56% |
| Sn–Br | 2.959 | 1 | 0.0031 | 0.0054 | 0.0097 | 0.0142 | 0.0211 | 0.0280 | 67% |
| Sn–Br | 2.963 | 1 | 0.0032 | 0.0054 | 0.0096 | 0.0140 | 0.0208 | 0.0276 | 77% |
| Sn–Br | 2.964 | 1 | 0.0037 | 0.0073 | 0.0133 | 0.0197 | 0.0293 | 0.0389 | 52% |
| Sn–Br | 2.968 | 1 | 0.0036 | 0.0067 | 0.0123 | 0.0181 | 0.0269 | 0.0358 | 57% |
| Sn–Br | 2.997 | 1 | 0.0033 | 0.0054 | 0.0097 | 0.0141 | 0.0210 | 0.0279 | 77% |
| Sn–Br | 3.001 | 1 | 0.0036 | 0.0068 | 0.0124 | 0.0182 | 0.0270 | 0.0360 | 64% |
| Sn–Br | 3.007 | 1 | 0.0033 | 0.0054 | 0.0097 | 0.0141 | 0.0210 | 0.0278 | 71% |
| Sn–Br | 3.029 | 1 | 0.0036 | 0.0065 | 0.0119 | 0.0174 | 0.0259 | 0.0344 | 65% |
| Sn–Br | 3.032 | 1 | 0.0034 | 0.0060 | 0.0107 | 0.0157 | 0.0234 | 0.0311 | 65% |
| Sn–Br | 3.060 | 1 | 0.0036 | 0.0067 | 0.0122 | 0.0179 | 0.0266 | 0.0354 | 56% |
| Sn–Br | 3.067 | 1 | 0.0038 | 0.0071 | 0.0131 | 0.0193 | 0.0287 | 0.0381 | 53% |
| Sn–Br | 3.107 | 1 | 0.0038 | 0.0075 | 0.0138 | 0.0204 | 0.0304 | 0.0404 | 48% |
| Sn–Br | 3.124 | 1 | 0.0040 | 0.0084 | 0.0155 | 0.0229 | 0.0341 | 0.0454 | 49% |
| Sn–Br | 3.223 | 1 | 0.0040 | 0.0077 | 0.0143 | 0.0210 | 0.0313 | 0.0417 | 48% |
| Sn–Br | 3.257 | 1 | 0.0042 | 0.0083 | 0.0153 | 0.0226 | 0.0337 | 0.0448 | 51% |
| Sn–Br | 3.466 | 1 | 0.0064 | 0.0173 | 0.0333 | 0.0496 | 0.0742 | 0.0988 | 11% |
| Sn–Br | 3.661 | 1 | 0.0077 | 0.0233 | 0.0453 | 0.0676 | 0.1012 | 0.1348 | 1% |
| Sn–Br | 3.759 | 1 | 0.0078 | 0.0239 | 0.0466 | 0.0696 | 0.1042 | 0.1388 | 1% |
| Gd–Br | 2.818 | 1 | 0.0020 | 0.0026 | 0.0042 | 0.0060 | 0.0088 | 0.0117 | 83% |
| Gd–Br | 2.820 | 1 | 0.0020 | 0.0026 | 0.0041 | 0.0059 | 0.0086 | 0.0114 | 82% |
| Gd–Br | 2.823 | 1 | 0.0020 | 0.0026 | 0.0041 | 0.0059 | 0.0086 | 0.0114 | 81% |
| Gd–Br | 2.825 | 1 | 0.0020 | 0.0026 | 0.0042 | 0.0060 | 0.0088 | 0.0117 | 81% |
| Gd–Br | 2.826 | 1 | 0.0021 | 0.0027 | 0.0043 | 0.0062 | 0.0091 | 0.0120 | 81% |
| Gd–Br | 2.829 | 1 | 0.0021 | 0.0026 | 0.0042 | 0.0061 | 0.0089 | 0.0117 | 82% |
| Gd–Br | 2.851 | 1 | 0.0021 | 0.0028 | 0.0046 | 0.0066 | 0.0097 | 0.0128 | 79% |
| Gd–Br | 2.852 | 1 | 0.0021 | 0.0028 | 0.0046 | 0.0066 | 0.0097 | 0.0128 | 80% |
| Gd–Br | 2.942 | 1 | 0.0025 | 0.0037 | 0.0063 | 0.0091 | 0.0134 | 0.0178 | 72% |
| Gd–Br | 2.950 | 1 | 0.0025 | 0.0038 | 0.0065 | 0.0094 | 0.0139 | 0.0184 | 70% |
| Gd–Br | 2.950 | 1 | 0.0025 | 0.0037 | 0.0063 | 0.0092 | 0.0136 | 0.0180 | 70% |
| Gd–Br | 2.951 | 1 | 0.0025 | 0.0037 | 0.0064 | 0.0092 | 0.0136 | 0.0181 | 69% |
| Gd–Br | 2.952 | 1 | 0.0026 | 0.0039 | 0.0068 | 0.0099 | 0.0147 | 0.0195 | 70% |
| Gd–Br | 2.956 | 1 | 0.0024 | 0.0036 | 0.0061 | 0.0089 | 0.0131 | 0.0174 | 73% |
| Gd–Br | 2.958 | 1 | 0.0025 | 0.0037 | 0.0064 | 0.0093 | 0.0137 | 0.0182 | 68% |
| Gd–Br | 2.961 | 1 | 0.0026 | 0.0040 | 0.0069 | 0.0101 | 0.0149 | 0.0198 | 68% |
| Gd–Br | 2.966 | 1 | 0.0026 | 0.0040 | 0.0069 | 0.0101 | 0.0149 | 0.0198 | 66% |
| Gd–Br | 2.969 | 1 | 0.0026 | 0.0040 | 0.0070 | 0.0102 | 0.0150 | 0.0200 | 72% |
| Gd–Br | 2.985 | 1 | 0.0026 | 0.0041 | 0.0071 | 0.0103 | 0.0152 | 0.0202 | 66% |
| Gd–Br | 2.988 | 1 | 0.0026 | 0.0040 | 0.0070 | 0.0101 | 0.0150 | 0.0199 | 65% |
| Gd–Br | 2.990 | 1 | 0.0026 | 0.0040 | 0.0070 | 0.0101 | 0.0150 | 0.0199 | 69% |
| Gd–Br | 2.991 | 1 | 0.0028 | 0.0044 | 0.0077 | 0.0112 | 0.0166 | 0.0221 | 67% |
| Gd–Br | 3.001 | 1 | 0.0027 | 0.0042 | 0.0072 | 0.0106 | 0.0156 | 0.0207 | 69% |
| Gd–Br | 3.006 | 1 | 0.0027 | 0.0043 | 0.0074 | 0.0109 | 0.0161 | 0.0213 | 69% |
| Gd–Br | 3.012 | 1 | 0.0028 | 0.0047 | 0.0082 | 0.0121 | 0.0179 | 0.0237 | 63% |
| Gd–Br | 3.028 | 1 | 0.0030 | 0.0053 | 0.0095 | 0.0140 | 0.0208 | 0.0276 | 60% |
| Gd–Br | 3.032 | 1 | 0.0030 | 0.0052 | 0.0094 | 0.0138 | 0.0205 | 0.0272 | 59% |
| Gd–Br | 3.054 | 1 | 0.0028 | 0.0047 | 0.0084 | 0.0123 | 0.0182 | 0.0242 | 60% |
| Gd–Br | 3.055 | 1 | 0.0029 | 0.0049 | 0.0088 | 0.0128 | 0.0190 | 0.0253 | 58% |
| Gd–Br | 3.153 | 1 | 0.0042 | 0.0092 | 0.0172 | 0.0255 | 0.0380 | 0.0506 | 33% |
| Gd–Br | 3.171 | 1 | 0.0045 | 0.0101 | 0.0191 | 0.0284 | 0.0424 | 0.0564 | 30% |
| Gd–Br | 3.251 | 1 | 0.0053 | 0.0138 | 0.0264 | 0.0393 | 0.0587 | 0.0782 | 13% |
| Ho–Br | 2.766 | 1 | 0.0019 | 0.0024 | 0.0039 | 0.0055 | 0.0081 | 0.0107 | 84% |
| Ho–Br | 2.770 | 1 | 0.0020 | 0.0025 | 0.0039 | 0.0056 | 0.0082 | 0.0109 | 83% |
| Ho–Br | 2.777 | 1 | 0.0021 | 0.0027 | 0.0044 | 0.0063 | 0.0092 | 0.0122 | 81% |
| Ho–Br | 2.781 | 1 | 0.0021 | 0.0027 | 0.0043 | 0.0062 | 0.0091 | 0.0120 | 86% |
| Ho–Br | 2.783 | 1 | 0.0020 | 0.0027 | 0.0043 | 0.0061 | 0.0090 | 0.0119 | 86% |
| Ho–Br | 2.787 | 1 | 0.0021 | 0.0028 | 0.0046 | 0.0067 | 0.0098 | 0.0129 | 82% |
| Ho–Br | 2.793 | 1 | 0.0021 | 0.0028 | 0.0045 | 0.0064 | 0.0094 | 0.0125 | 84% |
| Ho–Br | 2.794 | 1 | 0.0020 | 0.0026 | 0.0042 | 0.0060 | 0.0088 | 0.0117 | 80% |
| Ho–Br | 2.798 | 1 | 0.0021 | 0.0028 | 0.0046 | 0.0065 | 0.0096 | 0.0127 | 85% |
| Ho–Br | 2.798 | 1 | 0.0021 | 0.0027 | 0.0044 | 0.0062 | 0.0091 | 0.0121 | 81% |
| Ho–Br | 2.807 | 1 | 0.0022 | 0.0032 | 0.0053 | 0.0077 | 0.0113 | 0.0150 | 75% |
| Ho–Br | 2.809 | 1 | 0.0022 | 0.0030 | 0.0049 | 0.0071 | 0.0104 | 0.0138 | 77% |
| Ho–Br | 2.853 | 1 | 0.0023 | 0.0034 | 0.0058 | 0.0083 | 0.0123 | 0.0163 | 76% |
| Ho–Br | 2.856 | 1 | 0.0023 | 0.0034 | 0.0057 | 0.0083 | 0.0122 | 0.0162 | 76% |
| Ho–Br | 2.899 | 1 | 0.0024 | 0.0035 | 0.0060 | 0.0087 | 0.0129 | 0.0171 | 70% |
| Ho–Br | 2.902 | 1 | 0.0025 | 0.0037 | 0.0064 | 0.0093 | 0.0137 | 0.0182 | 73% |
| Ho–Br | 2.905 | 1 | 0.0025 | 0.0038 | 0.0066 | 0.0096 | 0.0141 | 0.0188 | 73% |
| Ho–Br | 2.911 | 1 | 0.0025 | 0.0038 | 0.0066 | 0.0096 | 0.0142 | 0.0189 | 72% |
| Ho–Br | 2.921 | 1 | 0.0025 | 0.0039 | 0.0067 | 0.0098 | 0.0145 | 0.0192 | 70% |
| Ho–Br | 2.922 | 1 | 0.0026 | 0.0040 | 0.0069 | 0.0100 | 0.0148 | 0.0197 | 72% |
| Ho–Br | 2.928 | 1 | 0.0025 | 0.0038 | 0.0066 | 0.0095 | 0.0141 | 0.0187 | 71% |
| Ho–Br | 2.930 | 1 | 0.0025 | 0.0038 | 0.0066 | 0.0095 | 0.0141 | 0.0187 | 66% |
| Ho–Br | 2.967 | 1 | 0.0028 | 0.0047 | 0.0083 | 0.0122 | 0.0181 | 0.0240 | 65% |
| Ho–Br | 2.970 | 1 | 0.0029 | 0.0049 | 0.0088 | 0.0128 | 0.0191 | 0.0253 | 59% |
| Ho–Br | 2.971 | 1 | 0.0028 | 0.0044 | 0.0078 | 0.0115 | 0.0170 | 0.0225 | 65% |
| Ho–Br | 3.048 | 1 | 0.0031 | 0.0060 | 0.0109 | 0.0161 | 0.0239 | 0.0318 | 53% |
| Ho–Br | 3.116 | 1 | 0.0037 | 0.0081 | 0.0152 | 0.0225 | 0.0335 | 0.0445 | 38% |
| Ho–Br | 3.116 | 1 | 0.0036 | 0.0072 | 0.0134 | 0.0198 | 0.0295 | 0.0392 | 43% |
| Ho–Br | 3.229 | 1 | 0.0066 | 0.0194 | 0.0376 | 0.0561 | 0.0840 | 0.1119 | −2% |
| Ho–Br | 3.714 | 1 | 0.0075 | 0.0237 | 0.0463 | 0.0691 | 0.1035 | 0.1379 | −12% |

Where a shell is narrow, a measurement sees its thermal σ² and the static variance of its lengths added together. By kind, and split at any gap of over 0.2 Å, these are:

| Pair | Contacts in the primitive cell | Mean length (Å) | Static variance (Å²) | Thermal σ² at 20 K (Å²) | At 300 K | Range of lengths (Å) | Range of σ² at 300 K |
| --- | --- | --- | --- | --- | --- | --- | --- |
| Sc–Br | 24 | 2.645 | 0.0038 | 0.0028 | 0.0068 | 2.518 to 2.736 | 0.0047 to 0.0080 |
| Sn–Br from 2.83 Å | 25 | 2.978 | 0.0131 | 0.0034 | 0.0156 | 2.832 to 3.257 | 0.0103 to 0.0229 |
| Sn–Br from 3.47 Å | 3 | 3.629 | 0.0148 | 0.0073 | 0.0623 | 3.466 to 3.759 | 0.0496 to 0.0696 |
| Gd–Br | 32 | 2.966 | 0.0106 | 0.0027 | 0.0114 | 2.818 to 3.251 | 0.0059 to 0.0393 |
| Ho–Br from 2.77 Å | 29 | 2.893 | 0.0136 | 0.0026 | 0.0110 | 2.766 to 3.229 | 0.0055 to 0.0561 |
| Ho–Br from 3.71 Å | 1 | 3.714 | 0.0000 | 0.0075 | 0.0691 | 3.714 to 3.714 | 0.0691 to 0.0691 |

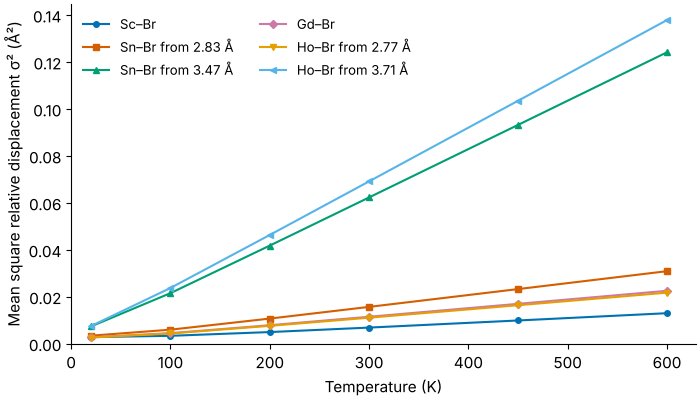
The mean σ² of each kind of near contact in S347. A stiff bond has a small value that rises slowly.

#### Pair distribution

Every pair within 13.5 Å adds a Gaussian of variance σ² at its distance. With ρᵢⱼ(r) the pairs of two elements per Å and per atom, each counted from both of its atoms, ρ the atoms per Å³ and w an element's weight, G(r) = Σ wᵢ·wⱼ·ρᵢⱼ(r)/(⟨w⟩²·r) − 4πr·ρ. Here ρ = 1/29.679. For X-rays w is taken as the atomic number, and for neutrons it is the natural element's scattering length in pymatgen's table. At 300 K, in 1/Å²:

| r (Å) | X-rays | neutrons |
| --- | --- | --- |
| 1.20 | −0.51 | −0.51 |
| 1.30 | −0.55 | −0.55 |
| 1.40 | −0.59 | −0.59 |
| 1.50 | −0.64 | −0.64 |
| 1.60 | −0.68 | −0.68 |
| 1.70 | −0.72 | −0.72 |
| 1.80 | −0.76 | −0.76 |
| 1.90 | −0.80 | −0.80 |
| 2.00 | −0.85 | −0.85 |
| 2.10 | −0.89 | −0.89 |
| 2.20 | −0.93 | −0.93 |
| 2.30 | −0.97 | −0.97 |
| 2.40 | −0.98 | −0.90 |
| 2.50 | −0.82 | −0.26 |
| 2.60 | −0.46 | 0.70 |
| 2.70 | 0.49 | 1.24 |
| 2.80 | 2.10 | 1.46 |
| 2.90 | 2.39 | 1.19 |
| 3.00 | 1.59 | 0.58 |
| 3.10 | 0.33 | −0.22 |
| 3.20 | −0.43 | −0.65 |
| 3.30 | −0.61 | −0.66 |
| 3.40 | −0.36 | −0.31 |
| 3.50 | 0.22 | 0.37 |
| 3.60 | 0.68 | 0.91 |
| 3.70 | 0.93 | 1.20 |
| 3.80 | 1.06 | 1.32 |
| 3.90 | 1.21 | 1.27 |
| 4.00 | 1.02 | 0.89 |
| 4.10 | 0.15 | 0.14 |
| 4.20 | −0.56 | −0.51 |
| 4.30 | −0.87 | −0.84 |
| 4.40 | −1.00 | −0.92 |
| 4.50 | −1.06 | −0.87 |
| 4.60 | −0.99 | −0.77 |
| 4.70 | −0.71 | −0.60 |
| 4.80 | −0.28 | −0.44 |
| 4.90 | 0.04 | −0.34 |
| 5.00 | 0.09 | −0.36 |
| 5.10 | −0.09 | −0.47 |
| 5.20 | −0.34 | −0.59 |
| 5.30 | −0.60 | −0.69 |
| 5.40 | −0.72 | −0.67 |
| 5.50 | −0.74 | −0.58 |
| 5.60 | −0.81 | −0.60 |
| 5.70 | −0.92 | −0.67 |
| 5.80 | −0.90 | −0.62 |
| 5.90 | −0.69 | −0.42 |
| 6.00 | −0.25 | −0.03 |
| 6.10 | 0.43 | 0.53 |
| 6.20 | 1.33 | 1.20 |
| 6.30 | 2.17 | 1.85 |
| 6.40 | 2.60 | 2.24 |
| 6.50 | 2.53 | 2.24 |
| 6.60 | 2.10 | 1.93 |
| 6.70 | 1.42 | 1.38 |
| 6.80 | 0.57 | 0.69 |
| 6.90 | −0.26 | 0.00 |
| 7.00 | −0.90 | −0.57 |
| 7.10 | −1.21 | −0.91 |
| 7.20 | −1.18 | −0.98 |
| 7.30 | −0.90 | −0.90 |
| 7.40 | −0.66 | −0.88 |
| 7.50 | −0.70 | −1.00 |
| 7.60 | −0.96 | −1.18 |
| 7.70 | −1.13 | −1.23 |
| 7.80 | −1.03 | −1.02 |
| 7.90 | −0.69 | −0.63 |
| 8.00 | −0.44 | −0.33 |

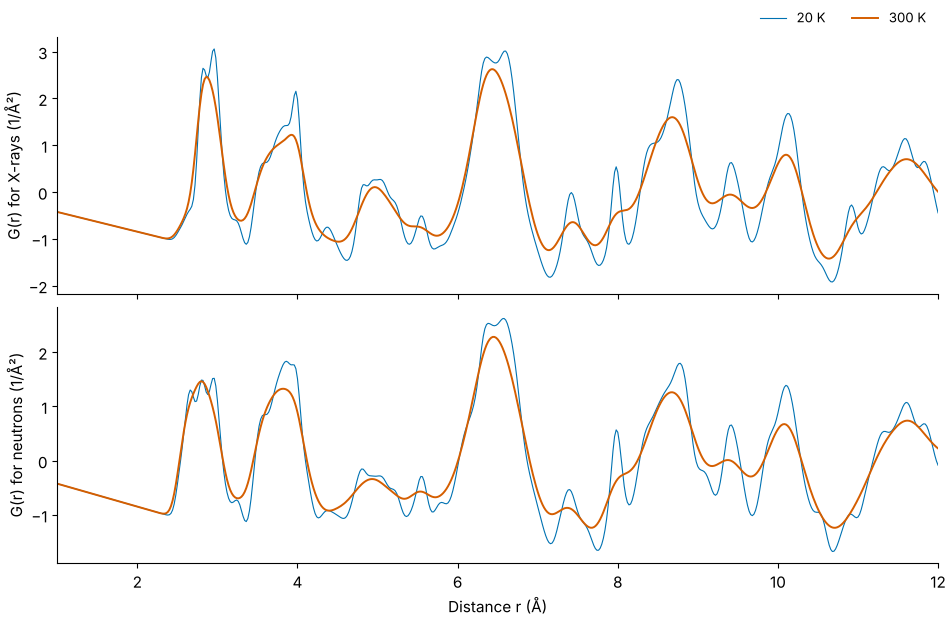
The reduced pair distribution function of S347 at 20 and 300 K, weighted for X-rays and for neutrons. The peaks' widths come from harmonic vibration alone, with no instrument's blur.

#### Kinetic energies and isotopes

An atom's kinetic energy K is half of its share of every mode's energy, and its mean force constant is its mass times its mean square angular frequency. K exceeds the classical 3kT/2 by an amount that, when hot, goes as the force constant over the mass, so among one element's sites the stiffest draws the heavy isotopes most. Modes too soft to count elsewhere are given their classical energy here. For a nominal isotope one unit heavier than the element's mean mass m, whether or not it has one, ln β = (K/kT − 3/2)/(m + 1), to first order in the mass. For the first site below at 300 K that is (42.691/25.852 − 1.5)/(44.96 + 1) = 3.29×10⁻³. Between two phases at equilibrium the difference of their 1000 ln β is the vibrational part of the fractionation, per thousand. In the heaviest elements the nucleus's size matters more.

| Element | Atoms | Nearest neighbour (Å) | K at 20 K (meV) | K at 300 K | K at 600 K | Force constant (N/m) | 1000 ln β at 300 K | At 600 K |
| --- | --- | --- | --- | --- | --- | --- | --- | --- |
| Sc | 1 | 2.518 | 20.404 | 42.691 | 79.550 | 143 | 3.29 | 0.84 |
| Sc | 1 | 2.536 | 20.678 | 42.811 | 79.612 | 147 | 3.39 | 0.87 |
| Sc | 1 | 2.585 | 20.205 | 42.614 | 79.510 | 140 | 3.23 | 0.82 |
| Sc | 1 | 2.523 | 20.834 | 42.878 | 79.647 | 150 | 3.45 | 0.88 |
| Br | 1 | 2.664 | 10.231 | 39.804 | 78.072 | 66 | 0.49 | 0.12 |
| Br | 1 | 2.607 | 9.346 | 39.717 | 78.029 | 60 | 0.45 | 0.11 |
| Br | 1 | 2.853 | 10.666 | 39.836 | 78.088 | 68 | 0.51 | 0.13 |
| Br | 1 | 2.926 | 10.442 | 39.805 | 78.072 | 66 | 0.49 | 0.12 |
| Br | 1 | 2.518 | 8.416 | 39.658 | 78.001 | 57 | 0.42 | 0.11 |
| Br | 1 | 2.736 | 11.419 | 40.025 | 78.184 | 80 | 0.60 | 0.15 |
| Br | 1 | 2.952 | 10.810 | 39.871 | 78.105 | 70 | 0.52 | 0.13 |
| Br | 1 | 2.588 | 9.406 | 39.744 | 78.043 | 62 | 0.46 | 0.12 |
| Br | 1 | 2.777 | 10.135 | 39.781 | 78.061 | 64 | 0.48 | 0.12 |
| Br | 1 | 2.820 | 10.744 | 39.907 | 78.124 | 72 | 0.54 | 0.14 |
| Br | 1 | 2.669 | 10.402 | 39.888 | 78.115 | 71 | 0.53 | 0.13 |
| Br | 1 | 2.680 | 9.886 | 39.737 | 78.039 | 61 | 0.46 | 0.12 |
| Br | 1 | 2.654 | 10.010 | 39.826 | 78.084 | 67 | 0.50 | 0.13 |
| Br | 1 | 2.921 | 11.260 | 39.961 | 78.151 | 76 | 0.57 | 0.14 |
| Br | 1 | 2.937 | 10.751 | 39.863 | 78.102 | 69 | 0.52 | 0.13 |
| Br | 1 | 2.536 | 8.330 | 39.622 | 77.982 | 54 | 0.40 | 0.10 |
| Br | 1 | 2.809 | 10.382 | 39.803 | 78.071 | 65 | 0.49 | 0.12 |
| Br | 1 | 2.899 | 11.116 | 39.942 | 78.141 | 74 | 0.56 | 0.14 |
| Br | 1 | 2.598 | 9.339 | 39.729 | 78.035 | 61 | 0.45 | 0.11 |
| Br | 1 | 2.766 | 11.197 | 39.981 | 78.162 | 77 | 0.58 | 0.14 |
| Br | 1 | 2.794 | 10.928 | 39.930 | 78.136 | 74 | 0.55 | 0.14 |
| Br | 1 | 2.701 | 11.103 | 39.954 | 78.148 | 75 | 0.56 | 0.14 |
| Br | 1 | 2.659 | 9.965 | 39.769 | 78.055 | 63 | 0.47 | 0.12 |
| Br | 1 | 2.621 | 9.743 | 39.770 | 78.056 | 64 | 0.47 | 0.12 |
| Br | 1 | 2.856 | 10.645 | 39.832 | 78.086 | 67 | 0.50 | 0.13 |
| Br | 1 | 2.726 | 11.235 | 39.988 | 78.165 | 77 | 0.58 | 0.15 |
| Br | 1 | 2.651 | 8.185 | 39.534 | 77.937 | 48 | 0.36 | 0.09 |
| Br | 1 | 2.905 | 10.552 | 39.822 | 78.081 | 67 | 0.50 | 0.13 |
| Br | 1 | 2.942 | 11.209 | 39.951 | 78.146 | 75 | 0.56 | 0.14 |
| Br | 1 | 2.585 | 9.385 | 39.757 | 78.050 | 63 | 0.47 | 0.12 |
| Br | 1 | 2.787 | 9.861 | 39.730 | 78.034 | 61 | 0.45 | 0.11 |
| Br | 1 | 2.818 | 11.106 | 39.964 | 78.153 | 76 | 0.57 | 0.14 |
| Br | 1 | 2.692 | 10.310 | 39.844 | 78.093 | 68 | 0.51 | 0.13 |
| Br | 1 | 2.705 | 10.996 | 39.931 | 78.136 | 74 | 0.55 | 0.14 |
| Br | 1 | 2.668 | 9.877 | 39.798 | 78.070 | 65 | 0.49 | 0.12 |
| Br | 1 | 2.911 | 10.940 | 39.903 | 78.122 | 72 | 0.54 | 0.14 |
| Br | 1 | 2.733 | 11.478 | 40.042 | 78.193 | 81 | 0.60 | 0.15 |
| Br | 1 | 2.621 | 9.707 | 39.769 | 78.056 | 63 | 0.47 | 0.12 |
| Br | 1 | 2.671 | 10.448 | 39.830 | 78.086 | 67 | 0.50 | 0.13 |
| Br | 1 | 2.930 | 11.202 | 39.951 | 78.146 | 75 | 0.56 | 0.14 |
| Br | 1 | 2.523 | 8.282 | 39.633 | 77.989 | 55 | 0.41 | 0.10 |
| Br | 1 | 2.770 | 10.868 | 39.920 | 78.131 | 73 | 0.55 | 0.14 |
| Br | 1 | 2.798 | 11.150 | 39.967 | 78.154 | 76 | 0.57 | 0.14 |
| Br | 1 | 2.667 | 9.673 | 39.722 | 78.031 | 60 | 0.45 | 0.11 |
| Sn | 1 | 2.854 | 8.277 | 39.509 | 77.924 | 69 | 0.24 | 0.06 |
| Sn | 1 | 2.850 | 7.800 | 39.431 | 77.884 | 62 | 0.21 | 0.05 |
| Sn | 1 | 2.832 | 7.800 | 39.414 | 77.876 | 60 | 0.21 | 0.05 |
| Sn | 1 | 2.856 | 7.592 | 39.399 | 77.868 | 59 | 0.20 | 0.05 |
| Gd | 1 | 2.823 | 9.574 | 39.733 | 78.037 | 120 | 0.23 | 0.06 |
| Gd | 1 | 2.825 | 9.718 | 39.761 | 78.051 | 124 | 0.24 | 0.06 |
| Gd | 1 | 2.851 | 9.745 | 39.748 | 78.044 | 122 | 0.24 | 0.06 |
| Gd | 1 | 2.818 | 9.583 | 39.747 | 78.044 | 122 | 0.24 | 0.06 |
| Ho | 1 | 2.766 | 9.278 | 39.704 | 78.022 | 122 | 0.22 | 0.05 |
| Ho | 1 | 2.777 | 9.349 | 39.717 | 78.029 | 124 | 0.22 | 0.06 |
| Ho | 1 | 2.781 | 9.490 | 39.779 | 78.060 | 132 | 0.23 | 0.06 |
| Ho | 1 | 2.794 | 9.391 | 39.691 | 78.015 | 120 | 0.21 | 0.05 |

### Limits

As a test, six supercells were drawn from the harmonic phonons' own distribution of displacements, with zero-point motion. This is the rms force that the harmonic constants miss in them, as a share of the whole, at the first of 100, 300 and 600 K where it passes 40%. The test's supercell is smaller than the phonons', and has harmonic constants of its own. A large share need not shift an element's mean frequency much.

| T (K) | All atoms of S347 | Sc | Br | Sn | Gd | Ho |
| --- | --- | --- | --- | --- | --- | --- |
| 300 | 31% | 32% | 31% | 41% | 29% | 30% |
| 600 | 44% | 41% | 42% | 55% | 46% | 51% |

The motion is harmonic, so the peaks are symmetric. These values have no error bar of their own. With the force constants interpolated between the supercell's own wave vectors, S347 has imaginary modes down to 0.18i THz, which are left out of any sum that meets them. At q = (0, 0, 1/2) in the conventional cell's reciprocal axes, interpolation gives 0.18i THz, and a supercell that holds that wave vector gives 0.27 THz. So that mode is an artefact of the interpolation. The potential has no spins, so magnetic order, its heat capacity and its coupling to the lattice are left out. In S347 44% of the rms force at 600 K isn't harmonic, so its values at that temperature and above are rough. For Sn in S347 41% of the rms force isn't harmonic at 300 K, so that element's motion is rough from there. No separate long-range electric term is added to the phonons, so the splitting of longitudinal from transverse optical modes is missing at Γ and rough near it. Neutrons are strongly absorbed by natural Gd, and that absorption is left out.

